# Simulated properties of La2CeZn3Pb3Br21, polymorph F1 (part 3 of 3)

The nominal charges in La2CeZn3Pb3Br21 are La +3, Ce +3, Zn +2, Pb +2 and Br -1. A structure search gave the polymorphs and their orderings their names. “The learned potential” is the interatomic potential of that search. PET-MAD and PET-OMat are open learned potentials, and are named wherever they're used. These logs supplement a report on the compound, whose other calculations supply the inputs that aren't derived here.

## Molecular dynamics of La2CeZn3Pb3Br21, polymorph F1

Classical molecular dynamics in a learned interatomic potential, by velocity Verlet with stochastic rescaling of the velocities and of the cell, which sample the constant-temperature, constant-pressure ensemble. It asks whether the structure survives heat, where it melts, and how its atoms move. The nuclei are classical, which overstates the heat capacity and the expansion of light or stiffly bound atoms near room temperature, and understates their motion. The potential has no explicit electrons or spins. The runs last tens of picoseconds in small boxes, so surviving them shows that nothing happens quickly, and says nothing of slow decomposition.

Polymorph F1 has several orderings. Only F1-1 was run, and it stands for orderings that have 99% of the weight at 300 K. No run is long enough for the orderings to come to equilibrium, so each keeps the one that it began with unless atoms are seen to move.

### The box

Relaxed again in the learned potential, the cell has 60 atoms, with a = 10.459, b = 12.123 and c = 15.637 Å, α = 68.0°, β = 77.8° and γ = 89.9°. Its volume is 29.843 Å³ per atom, 1.6% less than in r²SCAN+rVV10. This is the smallest cell with its shortest edges, and all directions below refer to it.

| Atom | Element | x | y | z |
| --- | --- | --- | --- | --- |
| 1 | Zn | 0.8020 | 0.8015 | 0.7035 |
| 2 | Zn | 0.3082 | 0.6739 | 0.7906 |
| 3 | Zn | 0.1347 | 0.4688 | 0.0368 |
| 4 | Zn | 0.6415 | 0.3399 | 0.1247 |
| 5 | Zn | 0.4684 | 0.1349 | 0.3695 |
| 6 | Zn | 0.9749 | 0.0072 | 0.4572 |
| 7 | Br | 0.7707 | 0.0828 | 0.7946 |
| 8 | Br | 0.8590 | 0.7145 | 0.9749 |
| 9 | Br | 0.6102 | 0.7773 | 0.8218 |
| 10 | Br | 0.5069 | 0.8434 | 0.0423 |
| 11 | Br | 0.0073 | 0.8826 | 0.7087 |
| 12 | Br | 0.8649 | 0.6041 | 0.7071 |
| 13 | Br | 0.9450 | 0.2435 | 0.9028 |
| 14 | Br | 0.0961 | 0.5436 | 0.8726 |
| 15 | Br | 0.4929 | 0.2679 | 0.7417 |
| 16 | Br | 0.5649 | 0.7219 | 0.2745 |
| 17 | Br | 0.6935 | 0.4604 | 0.9600 |
| 18 | Br | 0.5994 | 0.4910 | 0.1930 |
| 19 | Br | 0.3602 | 0.7941 | 0.6258 |
| 20 | Br | 0.2011 | 0.4922 | 0.6435 |
| 21 | Br | 0.1008 | 0.7482 | 0.1293 |
| 22 | Br | 0.1934 | 0.3818 | 0.3066 |
| 23 | Br | 0.9427 | 0.4453 | 0.1549 |
| 24 | Br | 0.8385 | 0.5119 | 0.3734 |
| 25 | Br | 0.3404 | 0.5500 | 0.0413 |
| 26 | Br | 0.1978 | 0.2713 | 0.0406 |
| 27 | Br | 0.2808 | 0.9118 | 0.2341 |
| 28 | Br | 0.4299 | 0.2095 | 0.2057 |
| 29 | Br | 0.8242 | 0.9331 | 0.0758 |
| 30 | Br | 0.8958 | 0.3877 | 0.6085 |
| 31 | Br | 0.0269 | 0.1279 | 0.2926 |
| 32 | Br | 0.9321 | 0.1570 | 0.5265 |
| 33 | Br | 0.4366 | 0.5029 | 0.8198 |
| 34 | Br | 0.5354 | 0.1576 | 0.9787 |
| 35 | Br | 0.4375 | 0.4167 | 0.4606 |
| 36 | Br | 0.5266 | 0.0487 | 0.6400 |
| 37 | Br | 0.2773 | 0.1110 | 0.4881 |
| 38 | Br | 0.1731 | 0.1760 | 0.7089 |
| 39 | Br | 0.6742 | 0.2158 | 0.3743 |
| 40 | Br | 0.5316 | 0.9377 | 0.3721 |
| 41 | Br | 0.6116 | 0.5776 | 0.5690 |
| 42 | Br | 0.7629 | 0.8769 | 0.5396 |
| 43 | Br | 0.1592 | 0.6017 | 0.4075 |
| 44 | Br | 0.2296 | 0.0539 | 0.9430 |
| 45 | Br | 0.1036 | 0.8365 | 0.4861 |
| 46 | Br | 0.2651 | 0.8237 | 0.8598 |
| 47 | Br | 0.7684 | 0.1674 | 0.1531 |
| 48 | Br | 0.8674 | 0.8270 | 0.3110 |
| 49 | La | 0.2276 | 0.3200 | 0.8310 |
| 50 | La | 0.4908 | 0.9978 | 0.8454 |
| 51 | La | 0.8942 | 0.6539 | 0.4972 |
| 52 | La | 0.1577 | 0.3315 | 0.5119 |
| 53 | Ce | 0.5611 | 0.9857 | 0.1642 |
| 54 | Ce | 0.8236 | 0.6645 | 0.1778 |
| 55 | Pb | 0.3949 | 0.6784 | 0.4946 |
| 56 | Pb | 0.3180 | 0.6154 | 0.2006 |
| 57 | Pb | 0.7275 | 0.3445 | 0.8293 |
| 58 | Pb | 0.6519 | 0.2819 | 0.5333 |
| 59 | Pb | 0.0605 | 0.0114 | 0.1622 |
| 60 | Pb | 0.9845 | 0.9485 | 0.8679 |

It was repeated 2×2×1 times, which gives 240 atoms and a box 14.1 Å wide at its narrowest. The time step was 3 fs, set by the lightest atom.

### Heating until it flows

Three independent runs began at 100 K and were heated at 20 K/ps at zero pressure, with the cell free to change size and shape. The first run's table has every element. Each row is a mean over 2 ps. An element's order is the projection of its 20 strongest Bragg amplitudes on those of the crystal at rest, Re Σ F(hkl) F₀(hkl)* / Σ |F₀(hkl)|². Vibration lowers it gently, and melting takes it to 0. Its move is the mean squared shift, in Å², of its atoms' mean positions since two rows before. The order counts as lost from where its mean over the atoms stays under 0.25, which sliding layers or turning groups can bring about too. The box flows from where every element's move stays over 1.5 Å².

| T (K) | Enthalpy (meV/atom) | V (Å³/atom) | Zn order | Br order | La order | Ce order | Pb order | Mean order | Zn move | Br move | La move | Ce move | Pb move |
| --- | --- | --- | --- | --- | --- | --- | --- | --- | --- | --- | --- | --- | --- |
| 120 | 0.0 | 30.062 | 0.99 | 0.97 | 0.99 | 1.00 | 0.99 | 0.97 | 0.00 | 0.00 | 0.00 | 0.00 | 0.00 |
| 160 | 8.6 | 30.071 | 0.98 | 0.96 | 0.99 | 0.99 | 0.98 | 0.97 | 0.00 | 0.00 | 0.00 | 0.00 | 0.00 |
| 199 | 21.1 | 30.201 | 0.98 | 0.94 | 0.99 | 0.99 | 0.98 | 0.95 | 0.00 | 0.00 | 0.00 | 0.00 | 0.00 |
| 239 | 32.2 | 30.256 | 0.97 | 0.93 | 0.99 | 0.99 | 0.97 | 0.95 | 0.00 | 0.00 | 0.00 | 0.00 | 0.00 |
| 279 | 42.2 | 30.155 | 0.97 | 0.92 | 0.98 | 0.99 | 0.98 | 0.94 | 0.00 | 0.00 | 0.00 | 0.00 | 0.00 |
| 319 | 52.3 | 30.327 | 0.95 | 0.91 | 0.98 | 0.99 | 0.97 | 0.93 | 0.01 | 0.00 | 0.00 | 0.00 | 0.00 |
| 358 | 66.8 | 30.413 | 0.95 | 0.90 | 0.97 | 0.99 | 0.96 | 0.92 | 0.01 | 0.00 | 0.00 | 0.00 | 0.00 |
| 398 | 74.2 | 30.548 | 0.95 | 0.89 | 0.97 | 0.99 | 0.96 | 0.91 | 0.01 | 0.00 | 0.00 | 0.00 | 0.01 |
| 438 | 85.8 | 30.868 | 0.91 | 0.86 | 0.97 | 0.98 | 0.95 | 0.88 | 0.05 | 0.01 | 0.00 | 0.00 | 0.01 |
| 478 | 91.5 | 30.696 | 0.89 | 0.87 | 0.97 | 0.98 | 0.95 | 0.89 | 0.07 | 0.01 | 0.00 | 0.01 | 0.01 |
| 518 | 109.3 | 30.742 | 0.86 | 0.85 | 0.97 | 0.98 | 0.94 | 0.87 | 0.14 | 0.01 | 0.01 | 0.01 | 0.02 |
| 557 | 117.7 | 30.910 | 0.84 | 0.83 | 0.96 | 0.98 | 0.94 | 0.86 | 0.08 | 0.01 | 0.01 | 0.01 | 0.01 |
| 597 | 130.4 | 31.169 | 0.85 | 0.82 | 0.96 | 0.97 | 0.94 | 0.85 | 0.13 | 0.01 | 0.01 | 0.01 | 0.03 |
| 637 | 145.4 | 31.471 | 0.90 | 0.80 | 0.95 | 0.97 | 0.93 | 0.84 | 0.19 | 0.01 | 0.01 | 0.01 | 0.02 |
| 677 | 154.3 | 31.436 | 0.89 | 0.79 | 0.95 | 0.97 | 0.92 | 0.83 | 0.12 | 0.01 | 0.01 | 0.01 | 0.02 |
| 716 | 165.3 | 31.336 | 0.75 | 0.77 | 0.94 | 0.96 | 0.91 | 0.80 | 0.40 | 0.02 | 0.02 | 0.04 | 0.03 |
| 756 | 170.4 | 31.221 | 0.83 | 0.77 | 0.93 | 0.96 | 0.91 | 0.80 | 0.16 | 0.02 | 0.02 | 0.01 | 0.02 |
| 796 | 178.4 | 31.331 | 0.87 | 0.75 | 0.94 | 0.96 | 0.90 | 0.80 | 0.38 | 0.03 | 0.02 | 0.04 | 0.04 |
| 836 | 199.1 | 31.208 | 0.73 | 0.73 | 0.92 | 0.96 | 0.89 | 0.76 | 0.58 | 0.03 | 0.03 | 0.02 | 0.04 |
| 876 | 213.2 | 31.679 | 0.69 | 0.69 | 0.91 | 0.95 | 0.86 | 0.73 | 0.47 | 0.03 | 0.03 | 0.03 | 0.06 |
| 915 | 221.5 | 31.449 | 0.69 | 0.69 | 0.91 | 0.95 | 0.87 | 0.73 | 0.64 | 0.04 | 0.04 | 0.01 | 0.06 |
| 955 | 226.8 | 31.976 | 0.66 | 0.67 | 0.90 | 0.94 | 0.85 | 0.71 | 1.23 | 0.06 | 0.05 | 0.04 | 0.10 |
| 995 | 242.8 | 32.351 | 0.57 | 0.68 | 0.90 | 0.95 | 0.86 | 0.71 | 1.01 | 0.06 | 0.04 | 0.04 | 0.12 |
| 1035 | 253.2 | 32.413 | 0.61 | 0.65 | 0.90 | 0.94 | 0.86 | 0.70 | 1.41 | 0.06 | 0.05 | 0.04 | 0.09 |
| 1074 | 290.6 | 33.024 | 0.51 | 0.59 | 0.90 | 0.93 | 0.81 | 0.64 | 1.49 | 0.08 | 0.08 | 0.06 | 0.14 |
| 1114 | 309.2 | 33.432 | 0.34 | 0.52 | 0.87 | 0.91 | 0.77 | 0.56 | 1.79 | 0.15 | 0.08 | 0.10 | 0.23 |
| 1154 | 304.1 | 33.745 | 0.24 | 0.48 | 0.83 | 0.87 | 0.73 | 0.52 | 4.55 | 0.24 | 0.16 | 0.31 | 0.57 |
| 1194 | 347.0 | 34.807 | 0.16 | 0.34 | 0.64 | 0.73 | 0.58 | 0.38 | 5.58 | 0.56 | 0.66 | 0.58 | 1.78 |
| 1234 | 388.1 | 36.651 | 0.08 | 0.11 | 0.34 | 0.42 | 0.29 | 0.15 | 6.86 | 2.68 | 3.03 | 2.82 | 4.04 |
| 1273 | 417.7 | 38.208 | 0.04 | 0.03 | 0.13 | 0.35 | 0.10 | 0.05 | 8.22 | 5.06 | 4.51 | 2.09 | 4.84 |
| 1313 | 416.3 | 38.526 | 0.08 | -0.01 | 0.04 | 0.23 | 0.07 | 0.02 | 8.66 | 6.28 | 6.24 | 2.65 | 7.75 |
| 1353 | 439.2 | 39.193 | 0.02 | 0.00 | 0.03 | 0.14 | 0.02 | 0.01 | 9.54 | 8.00 | 8.77 | 5.55 | 10.31 |
| 1393 | 442.2 | 39.708 | 0.08 | -0.02 | 0.09 | 0.02 | 0.01 | 0.00 | 9.78 | 9.09 | 5.56 | 6.91 | 8.02 |
| 1433 | 470.0 | 40.932 | 0.02 | -0.01 | -0.03 | -0.03 | 0.00 | -0.01 | 10.33 | 12.65 | 9.69 | 7.57 | 11.06 |
| 1472 | 483.4 | 41.314 | 0.05 | -0.01 | -0.01 | 0.15 | -0.01 | 0.00 | 8.48 | 12.63 | 8.19 | 12.22 | 9.14 |

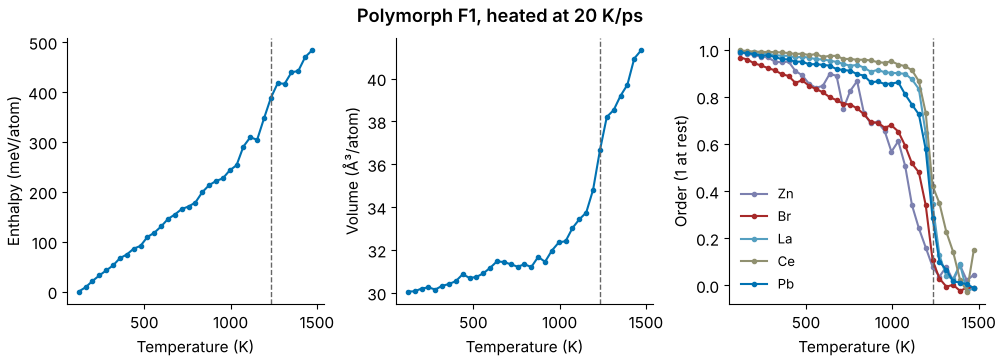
The enthalpy (from the first point), volume and each element's order as polymorph F1 is heated at 20 K/ps in the learned potential. The dashed line, at 1234 K, is where the order's mean over the atoms falls under 0.25 for good.

Heated at 20 K/ps, the crystal lost its order at about 1234 K and flowed from there. A perfect crystal with no surface superheats at this rate, so it would melt below where it flowed.

Another run, with the order's mean over the atoms, and the least move among the elements:

| T (K) | Enthalpy (meV/atom) | V (Å³/atom) | Mean order | Move |
| --- | --- | --- | --- | --- |
| 120 | 0.0 | 29.996 | 0.97 | 0.00 |
| 160 | 11.5 | 30.050 | 0.96 | 0.00 |
| 199 | 20.5 | 30.303 | 0.95 | 0.00 |
| 239 | 31.2 | 30.246 | 0.94 | 0.00 |
| 279 | 41.8 | 30.186 | 0.93 | 0.00 |
| 319 | 50.0 | 30.278 | 0.93 | 0.00 |
| 358 | 62.4 | 30.488 | 0.91 | 0.00 |
| 398 | 73.7 | 30.716 | 0.91 | 0.00 |
| 438 | 81.1 | 30.608 | 0.90 | 0.00 |
| 478 | 96.6 | 30.738 | 0.88 | 0.01 |
| 518 | 114.1 | 31.100 | 0.87 | 0.01 |
| 557 | 117.9 | 31.080 | 0.85 | 0.01 |
| 597 | 126.2 | 31.076 | 0.84 | 0.01 |
| 637 | 136.5 | 31.182 | 0.84 | 0.01 |
| 677 | 149.8 | 31.238 | 0.82 | 0.01 |
| 716 | 162.1 | 31.516 | 0.80 | 0.01 |
| 756 | 173.3 | 31.502 | 0.79 | 0.02 |
| 796 | 186.6 | 31.964 | 0.78 | 0.01 |
| 836 | 205.2 | 31.844 | 0.77 | 0.02 |
| 876 | 221.4 | 32.198 | 0.74 | 0.04 |
| 915 | 243.1 | 32.491 | 0.69 | 0.02 |
| 955 | 251.1 | 32.508 | 0.67 | 0.02 |
| 995 | 258.2 | 32.065 | 0.68 | 0.04 |
| 1035 | 259.3 | 32.420 | 0.64 | 0.05 |
| 1074 | 279.8 | 32.585 | 0.62 | 0.10 |
| 1114 | 294.7 | 33.254 | 0.57 | 0.08 |
| 1154 | 303.6 | 33.424 | 0.51 | 0.19 |
| 1194 | 335.3 | 34.746 | 0.41 | 0.29 |
| 1234 | 370.7 | 36.193 | 0.27 | 0.56 |
| 1273 | 387.7 | 37.077 | 0.13 | 2.18 |
| 1313 | 407.9 | 38.441 | 0.04 | 2.83 |
| 1353 | 440.5 | 40.194 | 0.04 | 3.29 |
| 1393 | 442.9 | 39.999 | 0.01 | 4.48 |
| 1433 | 451.1 | 40.530 | 0.01 | 6.14 |
| 1472 | 491.4 | 41.504 | -0.01 | 5.75 |

Another run, with the order's mean over the atoms, and the least move among the elements:

| T (K) | Enthalpy (meV/atom) | V (Å³/atom) | Mean order | Move |
| --- | --- | --- | --- | --- |
| 120 | 0.0 | 30.137 | 0.97 | 0.00 |
| 160 | 10.2 | 30.221 | 0.96 | 0.00 |
| 199 | 18.4 | 30.305 | 0.95 | 0.00 |
| 239 | 31.3 | 30.314 | 0.94 | 0.00 |
| 279 | 42.3 | 30.264 | 0.93 | 0.00 |
| 319 | 52.9 | 30.402 | 0.92 | 0.00 |
| 358 | 63.0 | 30.685 | 0.90 | 0.00 |
| 398 | 70.9 | 30.619 | 0.90 | 0.00 |
| 438 | 85.9 | 30.959 | 0.88 | 0.00 |
| 478 | 95.1 | 30.762 | 0.88 | 0.00 |
| 518 | 106.5 | 30.933 | 0.87 | 0.00 |
| 557 | 121.3 | 31.232 | 0.86 | 0.01 |
| 597 | 129.7 | 31.093 | 0.86 | 0.00 |
| 637 | 143.9 | 31.324 | 0.83 | 0.01 |
| 677 | 151.5 | 31.259 | 0.81 | 0.01 |
| 716 | 161.0 | 31.570 | 0.83 | 0.01 |
| 756 | 188.5 | 32.052 | 0.75 | 0.03 |
| 796 | 191.1 | 31.803 | 0.76 | 0.02 |
| 836 | 195.6 | 31.670 | 0.76 | 0.02 |
| 876 | 202.3 | 31.700 | 0.77 | 0.03 |
| 915 | 218.1 | 31.867 | 0.73 | 0.02 |
| 955 | 237.4 | 32.417 | 0.71 | 0.04 |
| 995 | 249.2 | 32.016 | 0.71 | 0.03 |
| 1035 | 256.1 | 32.063 | 0.68 | 0.06 |
| 1074 | 268.0 | 32.065 | 0.65 | 0.05 |
| 1114 | 305.8 | 32.738 | 0.62 | 0.08 |
| 1154 | 307.3 | 33.320 | 0.56 | 0.08 |
| 1194 | 327.1 | 34.183 | 0.46 | 0.30 |
| 1234 | 359.9 | 35.391 | 0.27 | 0.82 |
| 1273 | 400.5 | 36.958 | 0.08 | 2.40 |
| 1313 | 408.0 | 37.960 | 0.04 | 3.35 |
| 1353 | 418.0 | 39.004 | 0.03 | 3.35 |
| 1393 | 457.1 | 40.189 | 0.02 | 4.19 |
| 1433 | 449.9 | 41.242 | 0.03 | 2.46 |
| 1472 | 480.6 | 41.482 | 0.02 | 2.37 |
| 1512 | 493.2 | 41.708 | 0.00 | 5.52 |
| 1552 | 499.2 | 42.807 | 0.00 | 10.02 |

Read in the same way, the runs give:

| Run | Order lost (K) | Flows (K) |
| --- | --- | --- |
| 1 | 1234 | 1234 |
| 2 | 1273 | 1273 |
| 3 | 1273 | 1273 |

Over 3 independent heating runs the order was lost at 1260 ± 20 K. That error is the runs' scatter, and leaves out the potential's own. It is the standard error of the mean, or half the step between rows if that is larger.

### The crystal beside its own melt

A second copy of the box was melted, and cooled to 920 K. That melt and the crystal were each followed there for 8 ps at zero pressure. The enthalpy is from the crystal at rest. Errors are from five blocks, and are doubled, since blocks so short are correlated.

|  | Enthalpy (meV/atom) | V (Å³/atom) |
| --- | --- | --- |
| Crystal | 265.9 ± 4.1 | 32.460 ± 0.268 |
| Melt | 329.2 ± 3.7 | 38.660 ± 0.396 |

So the heat of melting at that temperature is 329.2 − 265.9 = 63 ± 6 meV per atom, and the volume changes by 38.660/32.460 − 1 = 19%. A melt that is thick at that temperature may not have had time to settle, which those errors leave out.

A surface takes away the barrier to melting, so such a melt was stacked on a slab of the crystal 28.9 Å thick, cut across the c axis where that leaves the least dipole. That gave 720 atoms, 47.6 Å long, with two interfaces of 522 Å². Copies settled for 4 ps at each temperature and then ran for 40 ps at zero pressure. Melting takes up heat and freezing gives it out, so the enthalpy shows which side grows. The table has it in meV per atom, from the mean of each run's first three values.

| Time (ps) | 740 K | 830 K | 920 K | 1010 K | 1100 K | 1190 K |
| --- | --- | --- | --- | --- | --- | --- |
| 1 | 3.6 | 1.2 | -1.2 | -3.1 | -1.8 | -1.1 |
| 3 | 1.0 | -4.6 | 1.5 | 2.3 | -0.3 | -3.5 |
| 5 | -4.7 | 3.4 | -0.3 | 0.8 | 2.1 | 4.6 |
| 7 | -6.8 | 3.9 | -2.2 | -3.3 | 8.6 | 5.1 |
| 9 | -5.3 | 0.5 | 2.8 | 5.0 | 9.7 | 10.7 |
| 11 | -1.9 | 1.9 | 5.1 | 6.3 | 4.4 | 9.2 |
| 13 | -1.1 | 1.6 | 8.3 | 16.4 | 5.6 | 3.4 |
| 15 | -7.3 | 0.4 | 17.1 | 17.7 | 16.0 | -0.6 |
| 17 | -3.1 | -3.8 | 12.2 | 13.2 | 14.1 | 12.2 |
| 19 | -2.2 | 3.9 | 12.9 | 8.4 | 9.0 | 5.5 |
| 21 | -2.3 | 2.3 | 15.6 | 19.9 | 12.5 | 13.7 |
| 23 | -4.0 | 7.7 | 13.1 | 26.2 | 17.0 | 14.0 |
| 25 | -7.1 | -0.9 | 23.8 | 26.8 | 19.2 | 11.4 |
| 27 | -6.4 | 2.1 | 21.9 | 22.8 | 19.9 | 20.3 |
| 29 | -10.2 | 3.4 | 18.7 | 24.4 | 15.6 | 26.1 |
| 31 | -4.7 | 4.8 | 25.0 | 23.4 | 8.3 | 5.0 |
| 33 | -4.8 | 3.4 | 23.7 | 24.1 | 14.0 | 10.2 |
| 35 | 2.0 | 14.4 | 19.7 | 19.3 | 24.8 | 4.5 |
| 37 | 1.2 | 18.9 | 23.8 | 25.5 | 21.0 | 20.4 |
| 39 | -5.1 | 8.7 | 22.1 | 27.4 | 7.0 | 17.4 |

The mean of the last three values, over the heat of melting of 63 meV per atom, is the run's rise, which is about the share of the box that melted between those times. It misses what melted sooner, so it can be small in a hot run whose slab has gone. Its error is from the scatter between successive values, taken 1.6 times since they are correlated. The table also gives the share of each element's atoms in the slab that ended within 1.5 Å of where they began, and the share of the melt's atoms within 0.7 Å of the crystal's lattice, carried on beyond its faces, at the start and at the end. A run melts if its rise is over 6% and over twice its error. If instead no element kept 30% of its places, its slab counts as gone, by melting while it settled, provided that a colder run melted. Otherwise it has only left its places, as sliding would do too. It grows if half the melt ends on the lattice, or if the enthalpy fell by 6% and the share on the lattice rose by 10 points, since a cold melt also gives out heat by relaxing.

| T (K) | Rise (%) | Zn kept (%) | Br kept (%) | La kept (%) | Ce kept (%) | Pb kept (%) | Melt on the lattice (%) | Verdict |
| --- | --- | --- | --- | --- | --- | --- | --- | --- |
| 740 | -1 ± 5 | 38 | 88 | 100 | 81 | 77 | 7 to 3 | steady |
| 830 | 22 ± 8 | 23 | 63 | 78 | 62 | 52 | 7 to 2 | melts |
| 920 | 35 ± 6 | 0 | 1 | 3 | 0 | 2 | 2 to 1 | melts |
| 1010 | 38 ± 7 | 0 | 2 | 6 | 6 | 0 | 3 to 1 | melts |
| 1100 | 28 ± 9 | 0 | 0 | 3 | 0 | 4 | 1 to 2 | melts |
| 1190 | 22 ± 12 | 0 | 1 | 0 | 0 | 0 | 2 to 2 | slab gone |

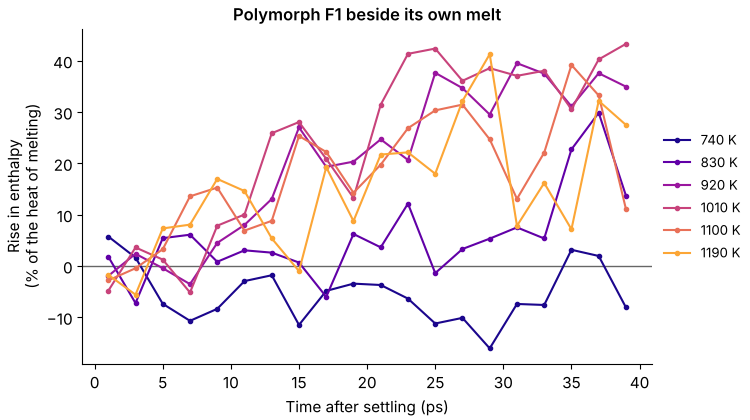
The enthalpy of a box of polymorph F1 and its melt against time, at 6 temperatures, from each run's start and as a share of the heat of melting. A rising line is melting, and a falling one is growth or a relaxing melt. A level line is a slab that neither melts nor grows, or one that has already gone. At 1190 K the slab had gone, but any rise from the run's start to its end is too small or too uncertain to show by itself that it melted.

Beside its own melt it melted from 830 K, and at 740 K did not clearly melt in 40 ps. It was never seen to grow, so the melting point may be well below 830 K, and below runs in which the slab stood. A complex crystal grows far more slowly than it melts, and a slab this thin can melt a little below the bulk. This is melting to a liquid of the same composition, and a real sample may first split into other compounds, which takes longer than any of these runs.

### Runs at fixed temperatures

Independent runs began from the crystal at rest. Each settled for 10 ps and was measured for 20 ps at zero pressure, and then ran for 20 ps in its mean cell with a weak thermostat, so that the vibrations are undisturbed. The temperatures were chosen from the runs above. The enthalpy is measured from the crystal at rest, and errors are from five blocks.

| T set (K) | T found (K) | Enthalpy (meV/atom) | V (Å³/atom) | a (Å) | b (Å) | c (Å) | α (°) | β (°) | γ (°) |
| --- | --- | --- | --- | --- | --- | --- | --- | --- | --- |
| 300 | 299 | 79.1 ± 0.7 | 30.451 ± 0.035 | 10.534 ± 0.010 | 12.220 ± 0.023 | 15.758 ± 0.008 | 67.82 ± 0.07 | 77.61 ± 0.19 | 90.02 ± 0.11 |
| 425 | 433 | 116.5 ± 0.8 | 30.812 ± 0.043 | 10.615 ± 0.014 | 12.219 ± 0.009 | 15.798 ± 0.026 | 68.08 ± 0.06 | 77.66 ± 0.18 | 90.26 ± 0.17 |
| 550 | 550 | 148.7 ± 1.9 | 31.101 ± 0.039 | 10.582 ± 0.019 | 12.326 ± 0.010 | 15.886 ± 0.019 | 67.55 ± 0.21 | 78.08 ± 0.10 | 90.12 ± 0.17 |
| 650 | 643 | 178.6 ± 1.2 | 31.300 ± 0.023 | 10.589 ± 0.031 | 12.391 ± 0.043 | 15.870 ± 0.023 | 67.94 ± 0.34 | 77.92 ± 0.34 | 90.37 ± 0.30 |
| 775 | 778 | 221.5 ± 2.9 | 31.903 ± 0.085 | 10.558 ± 0.016 | 12.557 ± 0.030 | 16.165 ± 0.028 | 66.90 ± 0.07 | 77.58 ± 0.12 | 90.61 ± 0.18 |

A run that is still changing shows a drift. These are successive tenths of each measured stretch, as the enthalpy in meV per atom and V in Å³ per atom.

| Tenth | 300 K | 425 K | 550 K | 650 K | 775 K |
| --- | --- | --- | --- | --- | --- |
| 1 | 83.4, 30.510 | 118.1, 30.869 | 142.0, 31.341 | 179.9, 31.380 | 222.6, 31.505 |
| 2 | 79.7, 30.232 | 119.4, 30.811 | 145.4, 31.122 | 171.3, 31.191 | 221.9, 31.808 |
| 3 | 79.6, 30.346 | 113.2, 30.645 | 144.2, 30.981 | 175.1, 31.171 | 223.9, 31.882 |
| 4 | 77.7, 30.375 | 117.8, 30.683 | 147.9, 31.005 | 177.3, 31.272 | 216.4, 31.834 |
| 5 | 77.4, 30.489 | 120.0, 30.934 | 154.6, 31.225 | 178.2, 31.292 | 214.0, 31.759 |
| 6 | 78.4, 30.510 | 114.3, 30.866 | 150.9, 31.004 | 180.9, 31.425 | 210.7, 31.988 |
| 7 | 77.6, 30.394 | 113.1, 30.663 | 147.1, 31.087 | 186.0, 31.351 | 221.8, 32.279 |
| 8 | 78.5, 30.624 | 115.4, 30.893 | 148.2, 31.117 | 174.0, 31.317 | 239.0, 32.091 |
| 9 | 78.8, 30.538 | 119.2, 31.058 | 156.2, 31.037 | 182.9, 31.304 | 230.4, 31.838 |
| 10 | 79.7, 30.490 | 114.1, 30.702 | 150.0, 31.088 | 180.3, 31.300 | 214.2, 32.049 |

Straight lines were put through the runs at 300, 425 and 550 K. They take the two coldest runs, and further ones for as long as the framework stands, no element diffuses and the relaxed frame stays within 3 meV per atom of the coldest's (below). A line's slope is Σ (T − T̄) y / Σ (T − T̄)², where T is the temperature found and Σ (T − T̄)² = 31549 K². With y = ln V, the volume's expansion is 2.658/31549 = 84 ± 7 × 10⁻⁶/K. The same for a, b and c gives 19 ± 24, 34 ± 22 and 32 ± 8 × 10⁻⁶/K. With y the enthalpy in meV, the heat capacity is 8749/31549 = 0.2773 meV/K per atom, or 3.22 ± 0.09 k. The errors are from the blocks' errors, or from the points' scatter about the line where that is larger. These are means over that range with classical nuclei, and a classical harmonic crystal has exactly 3 k.

### Whether it survives

The last frame of each run was relaxed at 0 K, cell and all. A crystal that only vibrated returns to its starting energy, one that gathered defects ends above it, and an end below it is a lower structure or distortion that this box can hold. The framework counts as standing if the order's mean over the atoms is over 0.2 and some element's is over 0.3.

| T (K) | Zn order | Br order | La order | Ce order | Pb order | Mean order | Relaxed energy (meV/atom) | Relaxed V (Å³/atom) | Atoms off their sites |
| --- | --- | --- | --- | --- | --- | --- | --- | --- | --- |
| 300 | 0.95 | 0.91 | 0.98 | 0.99 | 0.97 | 0.93 | 0.4 | 29.838 | 1 Zn |
| 425 | 0.92 | 0.87 | 0.97 | 0.98 | 0.95 | 0.89 | 0.0 | 29.843 | 0 |
| 550 | 0.83 | 0.82 | 0.96 | 0.97 | 0.93 | 0.85 | 1.4 | 29.839 | 4 Zn |
| 650 | 0.42 | 0.77 | 0.94 | 0.96 | 0.89 | 0.77 | 6.0 | 29.846 | 14 Zn |
| 775 | 0.43 | 0.74 | 0.92 | 0.96 | 0.88 | 0.74 | 9.4 | 29.912 | 12 Zn |

The framework stood for 50 ps at 300, 425, 550, 650 and 775 K. Relaxed at 0 K, the last frame from 425 K returned to the starting structure. That from 775 K ended 9.4 meV per atom above the starting structure, with 12 atoms more than 0.7 Å from any starting site of their element, and 550 and 650 K gave a higher state too. That from 300 K ended level with the starting structure, with 1 atom more than 0.7 Å from any starting site of its element. Most Zn atoms were at some time over 1 Å from their first site at 550, 650 and 775 K, though no D was resolved. Wide swings, groups that turn or tilt, and a few hops can each do that. No element's own diffusion was resolved while the framework stood.

### Thermal motion

The atoms' paths were followed over the last 40 ps of each run.

The mean squared displacement of Zn, in Å²:

| Time (ps) | 300 K | 425 K | 550 K | 650 K | 775 K |
| --- | --- | --- | --- | --- | --- |
| 0.05 | 0.025 | 0.036 | 0.046 | 0.055 | 0.064 |
| 0.10 | 0.063 | 0.095 | 0.121 | 0.146 | 0.174 |
| 0.15 | 0.097 | 0.151 | 0.194 | 0.236 | 0.289 |
| 0.26 | 0.167 | 0.269 | 0.345 | 0.420 | 0.526 |
| 0.46 | 0.194 | 0.361 | 0.476 | 0.594 | 0.804 |
| 0.77 | 0.162 | 0.358 | 0.492 | 0.653 | 0.955 |
| 1.33 | 0.161 | 0.358 | 0.465 | 0.694 | 1.138 |
| 2.29 | 0.169 | 0.408 | 0.492 | 0.848 | 1.488 |
| 3.98 | 0.176 | 0.418 | 0.527 | 1.051 | 2.023 |
| 6.02 | 0.172 | 0.436 | 0.510 | 1.255 | 2.496 |
| 8.01 | 0.171 | 0.445 | 0.508 | 1.450 | 2.902 |
| 10.00 | 0.164 | 0.437 | 0.544 | 1.648 | 3.246 |
| 11.98 | 0.161 | 0.434 | 0.571 | 1.820 | 3.779 |
| 13.97 | 0.163 | 0.437 | 0.587 | 1.893 | 4.066 |
| 16.01 | 0.184 | 0.444 | 0.606 | 2.014 | 4.275 |

The mean squared displacement of Br, in Å²:

| Time (ps) | 300 K | 425 K | 550 K | 650 K | 775 K |
| --- | --- | --- | --- | --- | --- |
| 0.05 | 0.022 | 0.032 | 0.040 | 0.048 | 0.057 |
| 0.10 | 0.067 | 0.097 | 0.125 | 0.149 | 0.177 |
| 0.15 | 0.105 | 0.155 | 0.201 | 0.240 | 0.290 |
| 0.26 | 0.145 | 0.219 | 0.289 | 0.344 | 0.432 |
| 0.46 | 0.153 | 0.240 | 0.324 | 0.384 | 0.516 |
| 0.77 | 0.128 | 0.209 | 0.290 | 0.343 | 0.479 |
| 1.33 | 0.121 | 0.188 | 0.261 | 0.313 | 0.445 |
| 2.29 | 0.122 | 0.199 | 0.260 | 0.328 | 0.460 |
| 3.98 | 0.127 | 0.197 | 0.274 | 0.326 | 0.468 |
| 6.02 | 0.127 | 0.196 | 0.265 | 0.330 | 0.471 |
| 8.01 | 0.122 | 0.199 | 0.267 | 0.327 | 0.486 |
| 10.00 | 0.118 | 0.192 | 0.269 | 0.339 | 0.491 |
| 11.98 | 0.117 | 0.195 | 0.283 | 0.340 | 0.489 |
| 13.97 | 0.122 | 0.192 | 0.281 | 0.322 | 0.485 |
| 16.01 | 0.119 | 0.203 | 0.279 | 0.335 | 0.500 |

The mean squared displacement of La, in Å²:

| Time (ps) | 300 K | 425 K | 550 K | 650 K | 775 K |
| --- | --- | --- | --- | --- | --- |
| 0.05 | 0.013 | 0.018 | 0.023 | 0.028 | 0.034 |
| 0.10 | 0.037 | 0.054 | 0.069 | 0.084 | 0.102 |
| 0.15 | 0.055 | 0.083 | 0.106 | 0.131 | 0.163 |
| 0.26 | 0.079 | 0.122 | 0.158 | 0.195 | 0.254 |
| 0.46 | 0.093 | 0.152 | 0.207 | 0.246 | 0.346 |
| 0.77 | 0.085 | 0.148 | 0.201 | 0.241 | 0.361 |
| 1.33 | 0.076 | 0.124 | 0.171 | 0.206 | 0.307 |
| 2.29 | 0.077 | 0.131 | 0.170 | 0.216 | 0.323 |
| 3.98 | 0.077 | 0.128 | 0.178 | 0.211 | 0.341 |
| 6.02 | 0.074 | 0.125 | 0.171 | 0.216 | 0.345 |
| 8.01 | 0.071 | 0.131 | 0.168 | 0.215 | 0.359 |
| 10.00 | 0.075 | 0.119 | 0.186 | 0.218 | 0.368 |
| 11.98 | 0.062 | 0.128 | 0.186 | 0.238 | 0.377 |
| 13.97 | 0.073 | 0.124 | 0.183 | 0.224 | 0.352 |
| 16.01 | 0.076 | 0.129 | 0.194 | 0.203 | 0.364 |

The mean squared displacement of Ce, in Å²:

| Time (ps) | 300 K | 425 K | 550 K | 650 K | 775 K |
| --- | --- | --- | --- | --- | --- |
| 0.05 | 0.013 | 0.018 | 0.023 | 0.028 | 0.033 |
| 0.10 | 0.037 | 0.054 | 0.070 | 0.083 | 0.100 |
| 0.15 | 0.055 | 0.083 | 0.110 | 0.129 | 0.159 |
| 0.26 | 0.079 | 0.121 | 0.166 | 0.190 | 0.249 |
| 0.46 | 0.093 | 0.151 | 0.221 | 0.240 | 0.339 |
| 0.77 | 0.085 | 0.141 | 0.215 | 0.239 | 0.363 |
| 1.33 | 0.075 | 0.124 | 0.183 | 0.196 | 0.310 |
| 2.29 | 0.077 | 0.136 | 0.182 | 0.216 | 0.321 |
| 3.98 | 0.079 | 0.121 | 0.189 | 0.210 | 0.351 |
| 6.02 | 0.078 | 0.120 | 0.183 | 0.214 | 0.327 |
| 8.01 | 0.073 | 0.135 | 0.187 | 0.217 | 0.365 |
| 10.00 | 0.073 | 0.120 | 0.214 | 0.229 | 0.363 |
| 11.98 | 0.071 | 0.125 | 0.206 | 0.235 | 0.363 |
| 13.97 | 0.082 | 0.120 | 0.188 | 0.221 | 0.376 |
| 16.01 | 0.071 | 0.134 | 0.192 | 0.242 | 0.345 |

The mean squared displacement of Pb, in Å²:

| Time (ps) | 300 K | 425 K | 550 K | 650 K | 775 K |
| --- | --- | --- | --- | --- | --- |
| 0.05 | 0.009 | 0.013 | 0.017 | 0.020 | 0.024 |
| 0.10 | 0.032 | 0.046 | 0.060 | 0.072 | 0.085 |
| 0.15 | 0.062 | 0.091 | 0.118 | 0.141 | 0.168 |
| 0.26 | 0.125 | 0.187 | 0.245 | 0.294 | 0.353 |
| 0.46 | 0.196 | 0.309 | 0.415 | 0.498 | 0.616 |
| 0.77 | 0.159 | 0.273 | 0.373 | 0.469 | 0.610 |
| 1.33 | 0.129 | 0.206 | 0.280 | 0.356 | 0.497 |
| 2.29 | 0.142 | 0.235 | 0.305 | 0.399 | 0.549 |
| 3.98 | 0.146 | 0.230 | 0.313 | 0.409 | 0.562 |
| 6.02 | 0.144 | 0.222 | 0.290 | 0.420 | 0.591 |
| 8.01 | 0.136 | 0.229 | 0.305 | 0.409 | 0.588 |
| 10.00 | 0.129 | 0.210 | 0.300 | 0.421 | 0.613 |
| 11.98 | 0.122 | 0.227 | 0.327 | 0.448 | 0.670 |
| 13.97 | 0.129 | 0.207 | 0.335 | 0.418 | 0.617 |
| 16.01 | 0.128 | 0.238 | 0.329 | 0.400 | 0.593 |

U is the variance of an atom's position along one direction, for the atoms that kept to one site, with their mean position over each picosecond within 1 Å of it, and B = 8π²U is the thermal factor that diffraction would measure. Their errors are from the scatter among copies of one site, and from how far the run was off its temperature, and are doubled, since the copies don't move independently. The counts and the furthest move compare an atom's mean position in the last picosecond with that in the first, so they leave out vibration and fast turning. D is a sixth of the slope of the mean squared displacement, between a tenth and four tenths of the run. It is resolved if it's over three times its error, from resampling the atoms, and ten atoms went beyond 2 Å, or if it's over twice its error and five went beyond 6 Å. The element then diffuses if two went beyond 6 Å, and otherwise D is an upper limit. Short of that, it changes place if any atom went beyond 2 Å, and strays if over a quarter of its atoms didn't keep to one site. Otherwise it vibrates, off its site if half its atoms ended over 0.5 Å from any.

| T (K) | Element | Atoms | Kept one site | Median from a site (Å) | U (Å²) | B (Å²) | Over 2 Å | Over 6 Å | Furthest (Å) | D (cm²/s) | Verdict |
| --- | --- | --- | --- | --- | --- | --- | --- | --- | --- | --- | --- |
| 300 | Zn | 24 | 21 | 0.07 | 0.0262 ± 0.0023 | 2.07 ± 0.18 | 0 | 0 | 0.9 | not resolved | vibrates |
| 300 | Br | 168 | 168 | 0.07 | 0.0207 ± 0.0003 | 1.63 ± 0.02 | 0 | 0 | 0.2 | not resolved | vibrates |
| 300 | La | 16 | 16 | 0.07 | 0.0126 ± 0.0004 | 1.00 ± 0.03 | 0 | 0 | 0.2 | not resolved | vibrates |
| 300 | Ce | 8 | 8 | 0.06 | 0.0127 ± 0.0004 | 1.00 ± 0.04 | 0 | 0 | 0.1 | not resolved | vibrates |
| 300 | Pb | 24 | 24 | 0.09 | 0.0224 ± 0.0008 | 1.77 ± 0.06 | 0 | 0 | 0.4 | not resolved | vibrates |
| 425 | Zn | 24 | 13 | 0.08 | 0.0516 ± 0.0026 | 4.07 ± 0.20 | 0 | 0 | 1.4 | not resolved | strays |
| 425 | Br | 168 | 168 | 0.08 | 0.0329 ± 0.0013 | 2.60 ± 0.10 | 0 | 0 | 0.3 | not resolved | vibrates |
| 425 | La | 16 | 16 | 0.07 | 0.0213 ± 0.0010 | 1.68 ± 0.08 | 0 | 0 | 0.2 | not resolved | vibrates |
| 425 | Ce | 8 | 8 | 0.08 | 0.0209 ± 0.0013 | 1.65 ± 0.10 | 0 | 0 | 0.2 | not resolved | vibrates |
| 425 | Pb | 24 | 24 | 0.11 | 0.0372 ± 0.0019 | 2.94 ± 0.15 | 0 | 0 | 0.3 | not resolved | vibrates |
| 550 | Zn | 24 | 8 | 0.21 | 0.0545 ± 0.0030 | 4.30 ± 0.24 | 0 | 0 | 1.6 | not resolved | strays |
| 550 | Br | 168 | 168 | 0.12 | 0.0446 ± 0.0005 | 3.52 ± 0.04 | 0 | 0 | 0.4 | not resolved | vibrates |
| 550 | La | 16 | 16 | 0.12 | 0.0288 ± 0.0009 | 2.27 ± 0.07 | 0 | 0 | 0.2 | not resolved | vibrates |
| 550 | Ce | 8 | 8 | 0.12 | 0.0306 ± 0.0018 | 2.42 ± 0.14 | 0 | 0 | 0.2 | not resolved | vibrates |
| 550 | Pb | 24 | 24 | 0.18 | 0.0501 ± 0.0018 | 3.96 ± 0.14 | 0 | 0 | 0.5 | not resolved | vibrates |
| 650 | Zn | 24 | 2 | 1.31 | none | none | 7 | 0 | 4.9 | not resolved | changes place |
| 650 | Br | 168 | 168 | 0.18 | 0.0554 ± 0.0014 | 4.37 ± 0.11 | 0 | 0 | 0.7 | not resolved | vibrates |
| 650 | La | 16 | 16 | 0.19 | 0.0366 ± 0.0014 | 2.89 ± 0.11 | 0 | 0 | 0.5 | not resolved | vibrates |
| 650 | Ce | 8 | 8 | 0.19 | 0.0366 ± 0.0019 | 2.89 ± 0.15 | 0 | 0 | 0.5 | not resolved | vibrates |
| 650 | Pb | 24 | 24 | 0.28 | 0.0703 ± 0.0034 | 5.55 ± 0.27 | 0 | 0 | 0.9 | not resolved | vibrates |
| 775 | Zn | 24 | 0 | 1.13 | none | none | 8 | 0 | 4.5 | not resolved | changes place |
| 775 | Br | 168 | 168 | 0.19 | 0.0789 ± 0.0014 | 6.23 ± 0.11 | 0 | 0 | 0.9 | not resolved | vibrates |
| 775 | La | 16 | 16 | 0.15 | 0.0565 ± 0.0029 | 4.46 ± 0.23 | 0 | 0 | 0.6 | not resolved | vibrates |
| 775 | Ce | 8 | 8 | 0.19 | 0.0559 ± 0.0036 | 4.41 ± 0.28 | 0 | 0 | 0.5 | not resolved | vibrates |
| 775 | Pb | 24 | 22 | 0.29 | 0.0940 ± 0.0050 | 7.42 ± 0.39 | 0 | 0 | 0.8 | not resolved | vibrates |

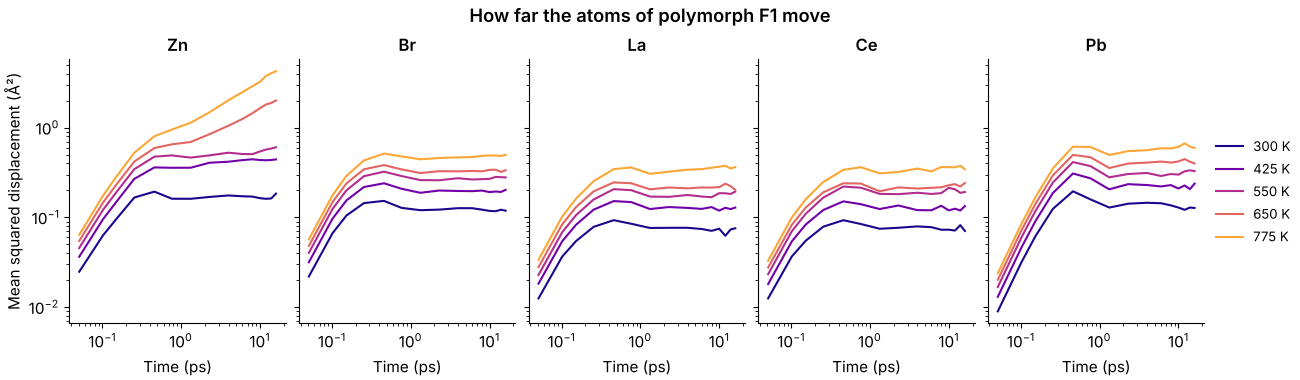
Each element's mean squared displacement against time in polymorph F1, with no defects put in. A level line is bounded motion, such as vibration or a group's turning, and one that keeps rising is hopping, diffusion or the sliding of layers or chains.

### Radial distributions

g(r) is the density of one element's atoms at a distance r from another's, over their mean density. It was gathered in the mean cell in steps of 0.05 Å, and is printed in steps of 0.1 Å from the first that isn't empty.

At 300 K:

| r (Å) | Zn–Zn | Zn–Br | Zn–La | Zn–Ce | Zn–Pb | Br–Br | Br–La | Br–Ce | Br–Pb | La–La | La–Ce | La–Pb | Ce–Ce | Ce–Pb | Pb–Pb |
| --- | --- | --- | --- | --- | --- | --- | --- | --- | --- | --- | --- | --- | --- | --- | --- |
| 2.25 | 0 | 1.11 | 0 | 0 | 0 | 0 | 0 | 0 | 0 | 0 | 0 | 0 | 0 | 0 | 0 |
| 2.35 | 0 | 7.38 | 0 | 0 | 0 | 0 | 0 | 0 | 0 | 0 | 0 | 0 | 0 | 0 | 0 |
| 2.45 | 0 | 8.99 | 0 | 0 | 0 | 0 | 0 | 0 | 0 | 0 | 0 | 0 | 0 | 0 | 0 |
| 2.55 | 0 | 4.12 | 0 | 0 | 0 | 0 | 0 | 0 | 0 | 0 | 0 | 0 | 0 | 0 | 0 |
| 2.65 | 0 | 1.13 | 0 | 0 | 0 | 0 | 0 | 0.01 | 0.30 | 0 | 0 | 0 | 0 | 0 | 0 |
| 2.75 | 0 | 0.32 | 0 | 0 | 0 | 0 | 0.21 | 0.48 | 2.47 | 0 | 0 | 0 | 0 | 0 | 0 |
| 2.85 | 0 | 0.09 | 0 | 0 | 0 | 0 | 2.42 | 3.71 | 4.38 | 0 | 0 | 0 | 0 | 0 | 0 |
| 2.95 | 0 | 0.06 | 0 | 0 | 0 | 0 | 7.64 | 8.64 | 3.69 | 0 | 0 | 0 | 0 | 0 | 0 |
| 3.05 | 0 | 0.06 | 0 | 0 | 0 | 0 | 8.73 | 8.11 | 2.36 | 0 | 0 | 0 | 0 | 0 | 0 |
| 3.15 | 0 | 0.06 | 0 | 0 | 0 | 0.01 | 5.36 | 4.65 | 2.25 | 0 | 0 | 0 | 0 | 0 | 0 |
| 3.25 | 0 | 0.11 | 0 | 0 | 0 | 0.07 | 2.41 | 1.78 | 2.65 | 0 | 0 | 0 | 0 | 0 | 0 |
| 3.35 | 0.07 | 0.18 | 0 | 0 | 0 | 0.39 | 1.09 | 0.91 | 2.56 | 0 | 0 | 0 | 0 | 0 | 0 |
| 3.45 | 0.45 | 0.25 | 0 | 0 | 0 | 1.23 | 0.58 | 0.51 | 2.18 | 0 | 0 | 0 | 0 | 0 | 0 |
| 3.55 | 1.08 | 0.39 | 0 | 0 | 0 | 2.34 | 0.31 | 0.39 | 1.57 | 0 | 0 | 0 | 0 | 0 | 0 |
| 3.65 | 3.27 | 0.53 | 0 | 0 | 0 | 3.27 | 0.24 | 0.16 | 1.10 | 0 | 0 | 0 | 0 | 0 | 0 |
| 3.75 | 3.87 | 0.67 | 0 | 0 | 0 | 3.65 | 0.11 | 0.16 | 0.67 | 0 | 0 | 0 | 0 | 0 | 0 |
| 3.85 | 3.54 | 0.90 | 0.12 | 0.21 | 0.01 | 3.43 | 0.07 | 0.07 | 0.51 | 0 | 0 | 0 | 0 | 0 | 0 |
| 3.95 | 2.60 | 1.10 | 0.73 | 0.63 | 0.01 | 2.89 | 0.04 | 0.06 | 0.33 | 0 | 0 | 0 | 0 | 0 | 0 |
| 4.05 | 1.41 | 1.34 | 1.97 | 2.03 | 0.16 | 2.37 | 0.04 | 0.05 | 0.28 | 0 | 0 | 0 | 0 | 0 | 0 |
| 4.15 | 0.38 | 1.36 | 3.68 | 4.05 | 0.56 | 1.92 | 0.10 | 0.15 | 0.26 | 0 | 0 | 0 | 0 | 0 | 0 |
| 4.25 | 0.16 | 1.20 | 3.78 | 3.56 | 1.52 | 1.47 | 0.21 | 0.23 | 0.28 | 0 | 0 | 0 | 0 | 0 | 0 |
| 4.35 | 0.15 | 1.03 | 2.20 | 2.09 | 2.38 | 1.16 | 0.30 | 0.34 | 0.32 | 0.05 | 0 | 0.03 | 0 | 0.03 | 0 |
| 4.45 | 0.19 | 0.94 | 1.25 | 1.38 | 2.96 | 0.83 | 0.35 | 0.37 | 0.36 | 0.19 | 0 | 0.15 | 0 | 0.41 | 0 |
| 4.55 | 0.18 | 0.91 | 1.42 | 1.25 | 2.49 | 0.56 | 0.35 | 0.27 | 0.42 | 0.71 | 0 | 0.76 | 2.50 | 0.87 | 0 |
| 4.65 | 0.40 | 0.98 | 2.23 | 2.40 | 1.52 | 0.32 | 0.20 | 0.20 | 0.50 | 3.08 | 0 | 2.11 | 7.88 | 2.00 | 0 |
| 4.75 | 0.55 | 0.99 | 2.52 | 2.69 | 0.99 | 0.20 | 0.13 | 0.15 | 0.67 | 5.48 | 0 | 3.04 | 9.05 | 3.15 | 0 |
| 4.85 | 0.49 | 0.95 | 2.26 | 2.31 | 0.89 | 0.16 | 0.13 | 0.11 | 0.76 | 4.30 | 0.08 | 3.82 | 7.73 | 3.99 | 0.23 |
| 4.95 | 1.16 | 0.95 | 1.48 | 1.21 | 1.32 | 0.16 | 0.22 | 0.24 | 0.84 | 2.50 | 0.83 | 3.86 | 3.94 | 3.96 | 0.76 |
| 5.05 | 1.44 | 0.79 | 0.46 | 0.46 | 1.80 | 0.19 | 0.50 | 0.51 | 0.86 | 1.49 | 2.14 | 4.64 | 0.44 | 4.46 | 1.29 |
| 5.15 | 1.43 | 0.72 | 0.16 | 0.12 | 1.72 | 0.25 | 0.80 | 0.90 | 0.86 | 2.13 | 3.29 | 5.58 | 0.42 | 5.40 | 2.62 |
| 5.25 | 1.44 | 0.62 | 0.04 | 0 | 1.53 | 0.32 | 1.24 | 1.19 | 0.86 | 1.52 | 3.57 | 6.55 | 0 | 6.62 | 3.24 |
| 5.35 | 1.07 | 0.68 | 0 | 0 | 0.98 | 0.46 | 1.38 | 1.37 | 0.80 | 0.55 | 2.47 | 5.86 | 0 | 5.60 | 2.85 |
| 5.45 | 0.69 | 0.87 | 0 | 0 | 0.75 | 0.64 | 1.33 | 1.32 | 0.79 | 0.47 | 0.81 | 3.73 | 0 | 3.38 | 2.49 |
| 5.55 | 0.62 | 1.15 | 0 | 0 | 0.68 | 0.84 | 1.19 | 1.20 | 0.96 | 0.24 | 0.21 | 2.09 | 0 | 2.61 | 1.43 |
| 5.65 | 0.90 | 1.49 | 0 | 0 | 0.86 | 1.09 | 1.10 | 1.18 | 1.12 | 0 | 0 | 1.92 | 0 | 1.93 | 1.14 |
| 5.75 | 1.06 | 1.64 | 0 | 0 | 1.05 | 1.29 | 1.37 | 1.28 | 1.18 | 0 | 0 | 1.69 | 0 | 1.70 | 0.52 |
| 5.85 | 1.23 | 1.86 | 0 | 0 | 1.34 | 1.31 | 1.64 | 1.58 | 1.23 | 0 | 0 | 1.82 | 0 | 1.79 | 0.28 |
| 5.95 | 1.12 | 1.79 | 0 | 0 | 1.52 | 1.21 | 1.51 | 1.52 | 1.30 | 0 | 0 | 1.66 | 0 | 1.43 | 0.10 |

At 425 K:

| r (Å) | Zn–Zn | Zn–Br | Zn–La | Zn–Ce | Zn–Pb | Br–Br | Br–La | Br–Ce | Br–Pb | La–La | La–Ce | La–Pb | Ce–Ce | Ce–Pb | Pb–Pb |
| --- | --- | --- | --- | --- | --- | --- | --- | --- | --- | --- | --- | --- | --- | --- | --- |
| 2.15 | 0 | 0.04 | 0 | 0 | 0 | 0 | 0 | 0 | 0 | 0 | 0 | 0 | 0 | 0 | 0 |
| 2.25 | 0 | 1.66 | 0 | 0 | 0 | 0 | 0 | 0 | 0 | 0 | 0 | 0 | 0 | 0 | 0 |
| 2.35 | 0 | 7.43 | 0 | 0 | 0 | 0 | 0 | 0 | 0 | 0 | 0 | 0 | 0 | 0 | 0 |
| 2.45 | 0 | 7.85 | 0 | 0 | 0 | 0 | 0 | 0 | 0 | 0 | 0 | 0 | 0 | 0 | 0 |
| 2.55 | 0 | 4.07 | 0 | 0 | 0 | 0 | 0 | 0 | 0.02 | 0 | 0 | 0 | 0 | 0 | 0 |
| 2.65 | 0 | 1.47 | 0 | 0 | 0 | 0 | 0.02 | 0.01 | 0.47 | 0 | 0 | 0 | 0 | 0 | 0 |
| 2.75 | 0 | 0.44 | 0 | 0 | 0 | 0 | 0.53 | 0.99 | 2.40 | 0 | 0 | 0 | 0 | 0 | 0 |
| 2.85 | 0 | 0.28 | 0 | 0 | 0 | 0 | 3.11 | 4.16 | 3.92 | 0 | 0 | 0 | 0 | 0 | 0 |
| 2.95 | 0 | 0.14 | 0 | 0 | 0 | 0 | 7.27 | 7.85 | 3.55 | 0 | 0 | 0 | 0 | 0 | 0 |
| 3.05 | 0 | 0.13 | 0 | 0 | 0 | 0 | 7.88 | 7.34 | 2.75 | 0 | 0 | 0 | 0 | 0 | 0 |
| 3.15 | 0 | 0.13 | 0 | 0 | 0 | 0.02 | 5.20 | 4.33 | 2.40 | 0 | 0 | 0 | 0 | 0 | 0 |
| 3.25 | 0.04 | 0.13 | 0 | 0 | 0 | 0.15 | 2.65 | 2.37 | 2.25 | 0 | 0 | 0 | 0 | 0 | 0 |
| 3.35 | 0.11 | 0.23 | 0 | 0 | 0 | 0.55 | 1.26 | 1.19 | 2.35 | 0 | 0 | 0 | 0 | 0 | 0 |
| 3.45 | 0.49 | 0.24 | 0 | 0 | 0 | 1.37 | 0.72 | 0.59 | 2.15 | 0 | 0 | 0 | 0 | 0 | 0 |
| 3.55 | 1.12 | 0.45 | 0 | 0 | 0.03 | 2.30 | 0.42 | 0.35 | 1.60 | 0 | 0 | 0 | 0 | 0 | 0 |
| 3.65 | 2.34 | 0.52 | 0 | 0.05 | 0.03 | 3.07 | 0.22 | 0.24 | 1.25 | 0 | 0 | 0 | 0 | 0 | 0 |
| 3.75 | 2.70 | 0.60 | 0.16 | 0.09 | 0 | 3.33 | 0.12 | 0.17 | 0.84 | 0 | 0 | 0 | 0 | 0 | 0 |
| 3.85 | 2.90 | 0.84 | 0.29 | 0.17 | 0.03 | 3.11 | 0.05 | 0.12 | 0.56 | 0 | 0 | 0 | 0 | 0 | 0 |
| 3.95 | 2.38 | 1.07 | 1.06 | 0.96 | 0.08 | 2.86 | 0.05 | 0.10 | 0.43 | 0 | 0 | 0 | 0 | 0 | 0 |
| 4.05 | 1.91 | 1.14 | 2.13 | 2.21 | 0.34 | 2.41 | 0.06 | 0.07 | 0.35 | 0 | 0 | 0 | 0 | 0 | 0 |
| 4.15 | 1.21 | 1.23 | 3.05 | 2.91 | 0.67 | 1.95 | 0.08 | 0.11 | 0.29 | 0 | 0 | 0 | 0 | 0 | 0 |
| 4.25 | 0.97 | 1.15 | 2.96 | 3.18 | 1.62 | 1.53 | 0.14 | 0.25 | 0.28 | 0 | 0 | 0 | 0 | 0 | 0 |
| 4.35 | 0.46 | 1.09 | 2.54 | 2.68 | 2.06 | 1.18 | 0.23 | 0.22 | 0.34 | 0 | 0 | 0.11 | 0 | 0.13 | 0 |
| 4.45 | 0.59 | 1.00 | 1.52 | 1.81 | 2.39 | 0.91 | 0.33 | 0.29 | 0.34 | 0 | 0 | 0.50 | 0.57 | 0.35 | 0 |
| 4.55 | 0.62 | 1.05 | 1.57 | 1.63 | 2.22 | 0.65 | 0.29 | 0.31 | 0.43 | 0.86 | 0 | 0.98 | 2.72 | 1.33 | 0 |
| 4.65 | 0.56 | 0.94 | 2.18 | 2.43 | 1.82 | 0.43 | 0.29 | 0.24 | 0.52 | 2.39 | 0 | 1.99 | 3.99 | 1.50 | 0.04 |
| 4.75 | 0.68 | 0.97 | 2.22 | 2.56 | 1.20 | 0.30 | 0.19 | 0.20 | 0.67 | 4.20 | 0.12 | 2.81 | 8.65 | 3.10 | 0.31 |
| 4.85 | 0.71 | 0.92 | 2.12 | 1.89 | 1.02 | 0.22 | 0.22 | 0.17 | 0.73 | 4.15 | 0.44 | 3.48 | 7.35 | 3.38 | 0.53 |
| 4.95 | 0.73 | 0.87 | 1.48 | 1.10 | 1.20 | 0.21 | 0.30 | 0.33 | 0.79 | 3.41 | 1.22 | 3.76 | 4.90 | 4.06 | 0.88 |
| 5.05 | 1.09 | 0.83 | 0.68 | 0.34 | 1.52 | 0.23 | 0.52 | 0.51 | 0.83 | 2.36 | 2.28 | 4.25 | 2.21 | 4.39 | 1.54 |
| 5.15 | 1.32 | 0.74 | 0.34 | 0.35 | 1.49 | 0.27 | 0.78 | 0.82 | 0.84 | 1.63 | 2.65 | 4.91 | 1.28 | 5.09 | 2.26 |
| 5.25 | 1.00 | 0.72 | 0.14 | 0.23 | 1.45 | 0.34 | 1.08 | 1.07 | 0.84 | 1.66 | 3.26 | 5.74 | 0.14 | 5.11 | 2.51 |
| 5.35 | 1.06 | 0.74 | 0.04 | 0.04 | 1.15 | 0.46 | 1.20 | 1.19 | 0.81 | 0.98 | 1.51 | 5.26 | 0 | 5.46 | 2.74 |
| 5.45 | 0.73 | 0.84 | 0.03 | 0.02 | 1.04 | 0.60 | 1.29 | 1.18 | 0.85 | 0.63 | 1.20 | 4.32 | 0 | 4.47 | 2.11 |
| 5.55 | 0.91 | 1.15 | 0 | 0.02 | 0.98 | 0.80 | 1.23 | 1.21 | 0.90 | 0.21 | 0.49 | 3.36 | 0 | 3.15 | 1.45 |
| 5.65 | 0.77 | 1.41 | 0 | 0 | 0.92 | 1.05 | 1.21 | 1.22 | 1.01 | 0.09 | 0.21 | 2.38 | 0 | 2.39 | 1.36 |
| 5.75 | 0.82 | 1.61 | 0.01 | 0.08 | 0.96 | 1.20 | 1.38 | 1.48 | 1.14 | 0 | 0.11 | 1.76 | 0 | 2.08 | 0.71 |
| 5.85 | 0.83 | 1.64 | 0.02 | 0.02 | 1.22 | 1.24 | 1.47 | 1.49 | 1.26 | 0.03 | 0.06 | 1.83 | 0 | 1.63 | 0.48 |
| 5.95 | 0.87 | 1.68 | 0.04 | 0.04 | 1.23 | 1.19 | 1.44 | 1.45 | 1.35 | 0 | 0 | 1.62 | 0 | 1.47 | 0.20 |

At 550 K:

| r (Å) | Zn–Zn | Zn–Br | Zn–La | Zn–Ce | Zn–Pb | Br–Br | Br–La | Br–Ce | Br–Pb | La–La | La–Ce | La–Pb | Ce–Ce | Ce–Pb | Pb–Pb |
| --- | --- | --- | --- | --- | --- | --- | --- | --- | --- | --- | --- | --- | --- | --- | --- |
| 2.15 | 0 | 0.13 | 0 | 0 | 0 | 0 | 0 | 0 | 0 | 0 | 0 | 0 | 0 | 0 | 0 |
| 2.25 | 0 | 1.86 | 0 | 0 | 0 | 0 | 0 | 0 | 0 | 0 | 0 | 0 | 0 | 0 | 0 |
| 2.35 | 0 | 6.75 | 0 | 0 | 0 | 0 | 0 | 0 | 0 | 0 | 0 | 0 | 0 | 0 | 0 |
| 2.45 | 0 | 7.47 | 0 | 0 | 0 | 0 | 0 | 0 | 0 | 0 | 0 | 0 | 0 | 0 | 0 |
| 2.55 | 0 | 4.09 | 0 | 0 | 0 | 0 | 0 | 0 | 0.06 | 0 | 0 | 0 | 0 | 0 | 0 |
| 2.65 | 0 | 1.88 | 0 | 0 | 0 | 0 | 0.02 | 0.11 | 0.70 | 0 | 0 | 0 | 0 | 0 | 0 |
| 2.75 | 0 | 0.66 | 0 | 0 | 0 | 0 | 0.78 | 1.15 | 2.42 | 0 | 0 | 0 | 0 | 0 | 0 |
| 2.85 | 0 | 0.40 | 0 | 0 | 0 | 0 | 3.43 | 4.38 | 3.61 | 0 | 0 | 0 | 0 | 0 | 0 |
| 2.95 | 0 | 0.19 | 0 | 0 | 0 | 0 | 6.62 | 7.25 | 3.53 | 0 | 0 | 0 | 0 | 0 | 0 |
| 3.05 | 0 | 0.19 | 0 | 0 | 0 | 0.01 | 7.41 | 6.98 | 2.89 | 0 | 0 | 0 | 0 | 0 | 0 |
| 3.15 | 0.04 | 0.14 | 0 | 0 | 0 | 0.04 | 4.93 | 4.54 | 2.29 | 0 | 0 | 0 | 0 | 0 | 0 |
| 3.25 | 0.08 | 0.20 | 0 | 0 | 0 | 0.21 | 2.97 | 2.51 | 2.42 | 0 | 0 | 0 | 0 | 0 | 0 |
| 3.35 | 0.23 | 0.21 | 0 | 0 | 0 | 0.68 | 1.47 | 1.20 | 2.14 | 0 | 0 | 0 | 0 | 0 | 0 |
| 3.45 | 0.53 | 0.31 | 0 | 0 | 0.02 | 1.44 | 0.85 | 0.57 | 1.95 | 0 | 0 | 0 | 0 | 0 | 0 |
| 3.55 | 1.30 | 0.44 | 0 | 0.05 | 0.05 | 2.22 | 0.44 | 0.44 | 1.67 | 0 | 0 | 0 | 0 | 0 | 0 |
| 3.65 | 1.42 | 0.51 | 0.07 | 0 | 0.05 | 2.79 | 0.27 | 0.28 | 1.17 | 0 | 0 | 0 | 0 | 0 | 0 |
| 3.75 | 2.01 | 0.62 | 0.25 | 0.13 | 0.04 | 3.12 | 0.20 | 0.18 | 0.92 | 0 | 0 | 0 | 0 | 0 | 0 |
| 3.85 | 2.87 | 0.76 | 0.49 | 0.56 | 0.09 | 3.08 | 0.11 | 0.15 | 0.68 | 0 | 0 | 0 | 0 | 0 | 0 |
| 3.95 | 2.00 | 0.91 | 1.05 | 0.97 | 0.23 | 2.77 | 0.11 | 0.14 | 0.46 | 0 | 0 | 0 | 0 | 0 | 0 |
| 4.05 | 1.84 | 0.95 | 1.80 | 2.00 | 0.27 | 2.43 | 0.13 | 0.10 | 0.40 | 0 | 0 | 0.02 | 0 | 0 | 0 |
| 4.15 | 1.74 | 1.10 | 2.27 | 2.27 | 0.66 | 2.00 | 0.10 | 0.17 | 0.36 | 0 | 0 | 0 | 0 | 0 | 0 |
| 4.25 | 1.38 | 1.17 | 2.59 | 3.32 | 1.20 | 1.58 | 0.20 | 0.23 | 0.32 | 0 | 0 | 0.03 | 0 | 0 | 0 |
| 4.35 | 1.38 | 1.06 | 2.45 | 2.33 | 1.71 | 1.28 | 0.20 | 0.20 | 0.35 | 0.10 | 0 | 0.12 | 0.40 | 0.17 | 0 |
| 4.45 | 0.81 | 1.13 | 1.93 | 2.23 | 2.21 | 0.91 | 0.23 | 0.27 | 0.39 | 0.38 | 0 | 0.45 | 0.58 | 0.51 | 0.02 |
| 4.55 | 0.83 | 1.03 | 1.69 | 1.71 | 2.19 | 0.70 | 0.25 | 0.36 | 0.39 | 1.01 | 0 | 1.05 | 3.28 | 1.04 | 0.04 |
| 4.65 | 0.76 | 1.04 | 1.85 | 2.04 | 2.00 | 0.48 | 0.24 | 0.23 | 0.53 | 2.24 | 0.13 | 1.66 | 4.02 | 1.90 | 0.06 |
| 4.75 | 0.78 | 0.99 | 2.01 | 2.21 | 1.55 | 0.35 | 0.24 | 0.20 | 0.66 | 3.95 | 0.17 | 2.53 | 8.40 | 2.63 | 0.30 |
| 4.85 | 0.55 | 0.95 | 1.81 | 1.85 | 1.24 | 0.27 | 0.25 | 0.20 | 0.67 | 3.66 | 0.32 | 3.33 | 6.78 | 3.62 | 0.29 |
| 4.95 | 1.05 | 0.87 | 1.49 | 1.40 | 1.40 | 0.24 | 0.36 | 0.36 | 0.76 | 2.98 | 0.93 | 3.91 | 4.97 | 4.25 | 0.88 |
| 5.05 | 0.69 | 0.85 | 1.33 | 0.72 | 1.27 | 0.23 | 0.51 | 0.54 | 0.80 | 2.49 | 1.60 | 4.49 | 2.22 | 4.39 | 1.35 |
| 5.15 | 0.97 | 0.79 | 0.62 | 0.38 | 1.32 | 0.29 | 0.73 | 0.79 | 0.87 | 1.82 | 2.42 | 5.39 | 1.15 | 5.05 | 1.73 |
| 5.25 | 0.92 | 0.75 | 0.34 | 0.18 | 1.47 | 0.37 | 0.96 | 0.90 | 0.80 | 1.68 | 2.20 | 5.29 | 0.14 | 5.06 | 2.34 |
| 5.35 | 1.00 | 0.81 | 0.09 | 0.20 | 1.19 | 0.48 | 1.12 | 1.17 | 0.79 | 0.99 | 2.25 | 5.43 | 0.13 | 5.12 | 2.27 |
| 5.45 | 0.94 | 0.88 | 0.12 | 0.09 | 1.09 | 0.61 | 1.17 | 1.26 | 0.87 | 0.58 | 1.63 | 4.32 | 0.13 | 4.06 | 2.28 |
| 5.55 | 0.97 | 1.07 | 0.10 | 0.04 | 1.20 | 0.77 | 1.22 | 1.18 | 0.91 | 0.56 | 1.02 | 3.08 | 0 | 3.26 | 1.78 |
| 5.65 | 0.87 | 1.32 | 0.05 | 0.06 | 1.08 | 0.97 | 1.25 | 1.17 | 1.01 | 0.18 | 0.48 | 2.42 | 0 | 2.18 | 1.33 |
| 5.75 | 0.61 | 1.51 | 0.04 | 0.06 | 1.10 | 1.12 | 1.33 | 1.34 | 1.12 | 0.06 | 0.14 | 1.80 | 0 | 2.20 | 0.93 |
| 5.85 | 0.79 | 1.60 | 0.03 | 0.02 | 1.17 | 1.19 | 1.40 | 1.39 | 1.23 | 0.06 | 0.11 | 1.76 | 0 | 1.55 | 0.76 |
| 5.95 | 0.68 | 1.54 | 0.04 | 0.07 | 1.34 | 1.16 | 1.49 | 1.50 | 1.32 | 0 | 0 | 1.27 | 0 | 1.59 | 0.32 |

At 650 K:

| r (Å) | Zn–Zn | Zn–Br | Zn–La | Zn–Ce | Zn–Pb | Br–Br | Br–La | Br–Ce | Br–Pb | La–La | La–Ce | La–Pb | Ce–Ce | Ce–Pb | Pb–Pb |
| --- | --- | --- | --- | --- | --- | --- | --- | --- | --- | --- | --- | --- | --- | --- | --- |
| 2.15 | 0 | 0.26 | 0 | 0 | 0 | 0 | 0 | 0 | 0 | 0 | 0 | 0 | 0 | 0 | 0 |
| 2.25 | 0 | 2.50 | 0 | 0 | 0 | 0 | 0 | 0 | 0 | 0 | 0 | 0 | 0 | 0 | 0 |
| 2.35 | 0 | 6.67 | 0 | 0 | 0 | 0 | 0 | 0 | 0 | 0 | 0 | 0 | 0 | 0 | 0 |
| 2.45 | 0 | 6.47 | 0 | 0 | 0 | 0 | 0 | 0 | 0 | 0 | 0 | 0 | 0 | 0 | 0 |
| 2.55 | 0 | 3.89 | 0 | 0 | 0 | 0 | 0 | 0 | 0.14 | 0 | 0 | 0 | 0 | 0 | 0 |
| 2.65 | 0 | 1.96 | 0 | 0 | 0 | 0 | 0.08 | 0.22 | 0.77 | 0 | 0 | 0 | 0 | 0 | 0 |
| 2.75 | 0 | 0.87 | 0 | 0 | 0 | 0 | 0.95 | 1.90 | 2.22 | 0 | 0 | 0 | 0 | 0 | 0 |
| 2.85 | 0 | 0.49 | 0 | 0 | 0 | 0 | 3.69 | 4.53 | 3.41 | 0 | 0 | 0 | 0 | 0 | 0 |
| 2.95 | 0.10 | 0.35 | 0 | 0 | 0 | 0 | 6.10 | 6.50 | 3.48 | 0 | 0 | 0 | 0 | 0 | 0 |
| 3.05 | 0.23 | 0.27 | 0 | 0 | 0 | 0.01 | 6.55 | 6.35 | 3.09 | 0 | 0 | 0 | 0 | 0 | 0 |
| 3.15 | 0.08 | 0.20 | 0 | 0 | 0 | 0.08 | 5.10 | 4.10 | 2.70 | 0 | 0 | 0 | 0 | 0 | 0 |
| 3.25 | 0.60 | 0.23 | 0 | 0 | 0 | 0.33 | 3.09 | 2.51 | 2.48 | 0 | 0 | 0 | 0 | 0 | 0 |
| 3.35 | 0.75 | 0.25 | 0 | 0.11 | 0.04 | 0.73 | 1.70 | 1.48 | 2.15 | 0 | 0 | 0 | 0 | 0 | 0 |
| 3.45 | 1.21 | 0.28 | 0.03 | 0.11 | 0.07 | 1.44 | 1.08 | 0.89 | 1.81 | 0 | 0 | 0 | 0 | 0 | 0 |
| 3.55 | 1.51 | 0.42 | 0 | 0.40 | 0.05 | 2.25 | 0.44 | 0.45 | 1.47 | 0 | 0 | 0 | 0 | 0 | 0 |
| 3.65 | 1.90 | 0.47 | 0.10 | 0.52 | 0.14 | 2.79 | 0.31 | 0.34 | 1.16 | 0 | 0 | 0 | 0 | 0 | 0 |
| 3.75 | 1.90 | 0.61 | 0.22 | 0.81 | 0.18 | 2.94 | 0.18 | 0.27 | 0.85 | 0 | 0 | 0 | 0 | 0 | 0 |
| 3.85 | 2.26 | 0.71 | 0.56 | 0.81 | 0.41 | 2.95 | 0.14 | 0.18 | 0.66 | 0 | 0 | 0 | 0 | 0 | 0 |
| 3.95 | 1.71 | 0.84 | 1.34 | 0.93 | 0.50 | 2.68 | 0.12 | 0.18 | 0.54 | 0 | 0 | 0 | 0 | 0.04 | 0 |
| 4.05 | 1.39 | 0.98 | 1.75 | 1.32 | 0.77 | 2.33 | 0.14 | 0.17 | 0.47 | 0 | 0 | 0.02 | 0 | 0 | 0 |
| 4.15 | 1.33 | 0.95 | 1.79 | 1.62 | 0.92 | 1.94 | 0.15 | 0.17 | 0.38 | 0 | 0 | 0.02 | 0.22 | 0.11 | 0 |
| 4.25 | 1.31 | 1.00 | 2.22 | 1.20 | 1.23 | 1.59 | 0.18 | 0.20 | 0.37 | 0 | 0 | 0.10 | 0.21 | 0.25 | 0 |
| 4.35 | 0.96 | 1.10 | 1.69 | 1.91 | 1.42 | 1.28 | 0.19 | 0.21 | 0.30 | 0.15 | 0 | 0.23 | 0 | 0.50 | 0 |
| 4.45 | 1.07 | 1.04 | 2.25 | 1.31 | 1.74 | 0.99 | 0.25 | 0.22 | 0.38 | 0.34 | 0 | 0.62 | 0.58 | 0.73 | 0.04 |
| 4.55 | 0.90 | 0.99 | 1.86 | 1.72 | 1.73 | 0.74 | 0.27 | 0.28 | 0.41 | 1.15 | 0 | 1.29 | 1.84 | 1.66 | 0.08 |
| 4.65 | 0.95 | 0.98 | 1.62 | 1.73 | 1.62 | 0.54 | 0.23 | 0.28 | 0.45 | 2.12 | 0.17 | 2.06 | 3.53 | 2.65 | 0.16 |
| 4.75 | 0.85 | 1.10 | 1.79 | 1.74 | 1.57 | 0.41 | 0.30 | 0.25 | 0.54 | 2.87 | 0.21 | 2.18 | 6.57 | 3.07 | 0.66 |
| 4.85 | 0.83 | 1.02 | 1.51 | 1.57 | 1.31 | 0.34 | 0.35 | 0.34 | 0.61 | 3.41 | 0.49 | 3.45 | 4.72 | 3.13 | 0.86 |
| 4.95 | 1.21 | 0.95 | 1.60 | 1.50 | 1.30 | 0.28 | 0.43 | 0.40 | 0.73 | 3.26 | 1.28 | 3.55 | 6.55 | 3.76 | 1.02 |
| 5.05 | 0.88 | 0.96 | 1.13 | 0.92 | 1.39 | 0.29 | 0.58 | 0.62 | 0.80 | 2.51 | 1.60 | 4.58 | 3.74 | 3.83 | 1.56 |
| 5.15 | 0.77 | 0.85 | 0.76 | 0.89 | 1.21 | 0.33 | 0.82 | 0.72 | 0.84 | 2.30 | 2.48 | 4.93 | 1.88 | 5.13 | 1.87 |
| 5.25 | 1.00 | 0.88 | 0.59 | 0.67 | 1.34 | 0.39 | 0.92 | 0.93 | 0.87 | 1.32 | 2.14 | 4.87 | 0.97 | 4.08 | 1.86 |
| 5.35 | 0.98 | 0.89 | 0.50 | 0.58 | 1.33 | 0.47 | 1.05 | 1.05 | 0.87 | 1.37 | 1.23 | 4.64 | 0.53 | 3.73 | 2.07 |
| 5.45 | 1.04 | 0.92 | 0.57 | 0.30 | 1.12 | 0.60 | 1.19 | 1.16 | 0.96 | 0.93 | 1.41 | 4.13 | 0.25 | 4.48 | 1.50 |
| 5.55 | 0.98 | 1.08 | 0.32 | 0.27 | 1.11 | 0.77 | 1.16 | 1.20 | 0.99 | 0.31 | 1.02 | 3.38 | 0 | 3.39 | 1.38 |
| 5.65 | 0.96 | 1.32 | 0.27 | 0.16 | 1.00 | 0.95 | 1.20 | 1.32 | 1.07 | 0.24 | 0.54 | 3.03 | 0 | 2.99 | 1.32 |
| 5.75 | 0.91 | 1.42 | 0.22 | 0.23 | 1.06 | 1.09 | 1.34 | 1.27 | 1.16 | 0.20 | 0.49 | 2.08 | 0 | 2.10 | 0.97 |
| 5.85 | 0.85 | 1.49 | 0.24 | 0.28 | 1.15 | 1.14 | 1.35 | 1.37 | 1.23 | 0.11 | 0.22 | 1.91 | 0 | 1.82 | 0.69 |
| 5.95 | 0.95 | 1.43 | 0.22 | 0.14 | 1.03 | 1.12 | 1.33 | 1.42 | 1.30 | 0 | 0.08 | 1.33 | 0 | 1.31 | 0.48 |

At 775 K:

| r (Å) | Zn–Zn | Zn–Br | Zn–La | Zn–Ce | Zn–Pb | Br–Br | Br–La | Br–Ce | Br–Pb | La–La | La–Ce | La–Pb | Ce–Ce | Ce–Pb | Pb–Pb |
| --- | --- | --- | --- | --- | --- | --- | --- | --- | --- | --- | --- | --- | --- | --- | --- |
| 2.05 | 0 | 0.01 | 0 | 0 | 0 | 0 | 0 | 0 | 0 | 0 | 0 | 0 | 0 | 0 | 0 |
| 2.15 | 0 | 0.32 | 0 | 0 | 0 | 0 | 0 | 0 | 0 | 0 | 0 | 0 | 0 | 0 | 0 |
| 2.25 | 0 | 2.75 | 0 | 0 | 0 | 0 | 0 | 0 | 0 | 0 | 0 | 0 | 0 | 0 | 0 |
| 2.35 | 0 | 6.33 | 0 | 0 | 0 | 0 | 0 | 0 | 0 | 0 | 0 | 0 | 0 | 0 | 0 |
| 2.45 | 0 | 6.07 | 0 | 0 | 0 | 0 | 0 | 0 | 0 | 0 | 0 | 0 | 0 | 0 | 0 |
| 2.55 | 0 | 4.03 | 0 | 0 | 0 | 0 | 0 | 0.03 | 0.18 | 0 | 0 | 0 | 0 | 0 | 0 |
| 2.65 | 0 | 2.06 | 0 | 0 | 0 | 0 | 0.12 | 0.43 | 0.96 | 0 | 0 | 0 | 0 | 0 | 0 |
| 2.75 | 0 | 1.15 | 0 | 0 | 0 | 0 | 1.42 | 2.38 | 2.15 | 0 | 0 | 0 | 0 | 0 | 0 |
| 2.85 | 0 | 0.54 | 0 | 0 | 0 | 0 | 4.01 | 4.79 | 3.38 | 0 | 0 | 0 | 0 | 0 | 0 |
| 2.95 | 0.05 | 0.36 | 0 | 0 | 0 | 0 | 6.12 | 6.19 | 3.44 | 0 | 0 | 0 | 0 | 0 | 0 |
| 3.05 | 0 | 0.30 | 0 | 0 | 0 | 0.02 | 6.06 | 5.35 | 3.09 | 0 | 0 | 0 | 0 | 0 | 0 |
| 3.15 | 0.30 | 0.27 | 0.03 | 0 | 0.02 | 0.11 | 4.39 | 3.64 | 2.63 | 0 | 0 | 0 | 0 | 0 | 0 |
| 3.25 | 0.37 | 0.25 | 0.09 | 0 | 0.02 | 0.34 | 2.85 | 2.49 | 2.35 | 0 | 0 | 0 | 0 | 0 | 0 |
| 3.35 | 0.65 | 0.30 | 0.14 | 0 | 0.06 | 0.76 | 1.73 | 1.47 | 2.07 | 0 | 0 | 0 | 0 | 0 | 0 |
| 3.45 | 0.87 | 0.35 | 0.03 | 0.11 | 0.09 | 1.46 | 1.09 | 1.15 | 1.74 | 0 | 0 | 0 | 0 | 0 | 0 |
| 3.55 | 0.99 | 0.42 | 0.23 | 0.31 | 0.14 | 2.14 | 0.60 | 0.66 | 1.41 | 0 | 0 | 0 | 0 | 0 | 0 |
| 3.65 | 1.20 | 0.47 | 0.51 | 0.48 | 0.24 | 2.53 | 0.42 | 0.52 | 1.12 | 0 | 0 | 0 | 0 | 0 | 0 |
| 3.75 | 1.72 | 0.53 | 0.90 | 0.64 | 0.20 | 2.82 | 0.28 | 0.35 | 0.88 | 0 | 0 | 0 | 0 | 0 | 0 |
| 3.85 | 1.69 | 0.65 | 1.14 | 0.95 | 0.55 | 2.83 | 0.28 | 0.23 | 0.76 | 0 | 0 | 0 | 0 | 0 | 0 |
| 3.95 | 1.60 | 0.74 | 1.12 | 1.37 | 0.64 | 2.65 | 0.19 | 0.17 | 0.67 | 0 | 0 | 0 | 0 | 0 | 0 |
| 4.05 | 1.66 | 0.79 | 1.56 | 1.50 | 0.99 | 2.35 | 0.17 | 0.20 | 0.50 | 0 | 0 | 0.10 | 0 | 0.08 | 0 |
| 4.15 | 1.73 | 0.89 | 1.93 | 1.17 | 1.09 | 1.96 | 0.17 | 0.28 | 0.46 | 0 | 0 | 0.07 | 0 | 0.07 | 0 |
| 4.25 | 1.53 | 0.93 | 1.74 | 1.29 | 1.10 | 1.68 | 0.21 | 0.24 | 0.38 | 0.05 | 0 | 0.18 | 0.21 | 0.14 | 0 |
| 4.35 | 1.60 | 1.02 | 1.48 | 1.41 | 1.22 | 1.33 | 0.26 | 0.22 | 0.40 | 0.21 | 0 | 0.46 | 0 | 0.48 | 0 |
| 4.45 | 1.39 | 1.06 | 1.36 | 1.34 | 1.53 | 1.08 | 0.24 | 0.21 | 0.43 | 0.35 | 0 | 0.73 | 0.59 | 0.79 | 0.02 |
| 4.55 | 1.13 | 1.08 | 1.50 | 1.53 | 1.56 | 0.81 | 0.24 | 0.27 | 0.38 | 1.08 | 0 | 1.25 | 1.13 | 1.22 | 0.23 |
| 4.65 | 0.94 | 1.07 | 1.30 | 1.26 | 1.40 | 0.61 | 0.33 | 0.25 | 0.47 | 1.30 | 0.13 | 2.04 | 3.95 | 2.33 | 0.16 |
| 4.75 | 0.96 | 1.10 | 1.24 | 1.50 | 1.64 | 0.49 | 0.33 | 0.35 | 0.60 | 2.45 | 0.17 | 2.51 | 4.63 | 3.05 | 0.21 |
| 4.85 | 1.28 | 0.98 | 1.59 | 1.27 | 1.47 | 0.40 | 0.42 | 0.38 | 0.65 | 2.68 | 0.33 | 3.37 | 4.96 | 3.97 | 0.51 |
| 4.95 | 0.79 | 0.98 | 1.49 | 1.56 | 1.64 | 0.36 | 0.46 | 0.47 | 0.65 | 2.69 | 0.79 | 3.90 | 5.41 | 4.04 | 0.95 |
| 5.05 | 0.81 | 0.96 | 1.38 | 1.25 | 1.44 | 0.34 | 0.61 | 0.59 | 0.72 | 3.44 | 1.33 | 3.91 | 4.42 | 4.32 | 0.98 |
| 5.15 | 0.90 | 0.94 | 0.83 | 0.90 | 1.29 | 0.36 | 0.74 | 0.73 | 0.82 | 1.87 | 0.88 | 4.59 | 2.93 | 3.93 | 1.76 |
| 5.25 | 1.22 | 0.92 | 0.82 | 0.99 | 1.31 | 0.42 | 0.87 | 0.77 | 0.88 | 1.73 | 1.72 | 4.16 | 1.27 | 4.30 | 1.52 |
| 5.35 | 1.10 | 0.98 | 0.62 | 0.61 | 1.04 | 0.50 | 0.91 | 0.98 | 0.95 | 1.16 | 1.29 | 4.34 | 1.09 | 4.32 | 1.43 |
| 5.45 | 1.02 | 1.06 | 0.62 | 0.68 | 1.05 | 0.59 | 1.06 | 1.10 | 0.93 | 1.21 | 1.64 | 4.19 | 0.39 | 3.86 | 1.54 |
| 5.55 | 0.92 | 1.13 | 0.44 | 0.74 | 1.00 | 0.73 | 1.14 | 1.22 | 1.04 | 0.85 | 1.20 | 3.61 | 0.25 | 3.11 | 1.61 |
| 5.65 | 0.89 | 1.23 | 0.42 | 0.65 | 0.94 | 0.85 | 1.16 | 1.15 | 1.03 | 0.42 | 1.06 | 3.01 | 0.12 | 3.02 | 0.97 |
| 5.75 | 0.95 | 1.34 | 0.38 | 0.35 | 1.06 | 0.98 | 1.21 | 1.26 | 1.12 | 0.24 | 0.94 | 2.21 | 0.12 | 2.47 | 1.37 |
| 5.85 | 1.00 | 1.35 | 0.39 | 0.47 | 0.93 | 1.04 | 1.30 | 1.49 | 1.18 | 0.26 | 0.45 | 1.89 | 0 | 1.84 | 1.10 |
| 5.95 | 0.97 | 1.36 | 0.44 | 0.37 | 1.05 | 1.01 | 1.35 | 1.40 | 1.23 | 0.16 | 0.44 | 1.62 | 0 | 1.32 | 0.85 |

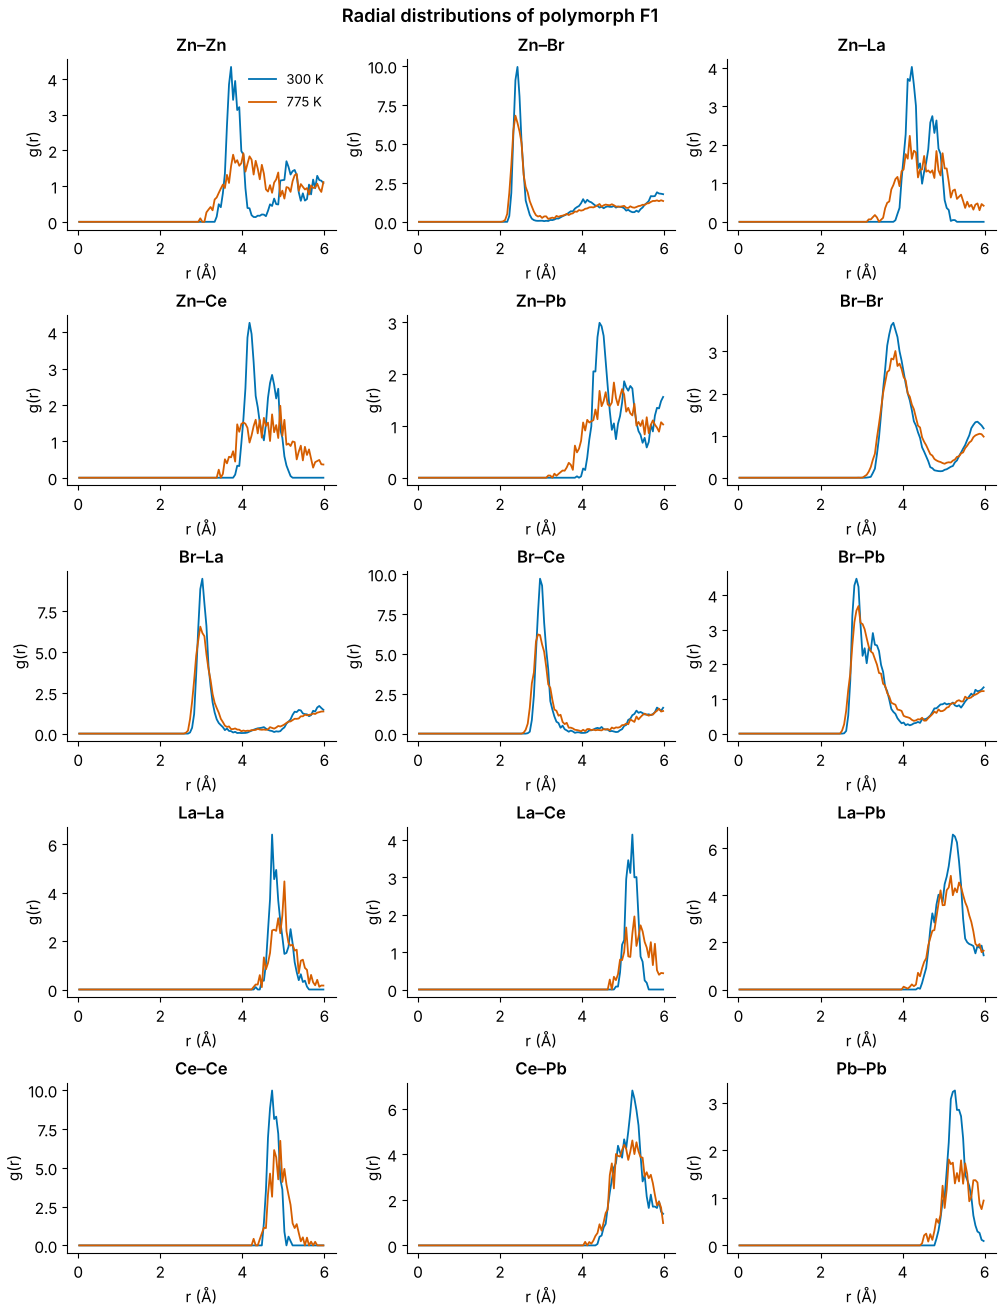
The radial distribution of each pair of elements in polymorph F1, at 300 and 775 K.

The number of neighbours is the integral of 4πr²ρ g(r) out to the minimum after the first peak, on the finer steps. A peak under 0.8 doesn't count, and a pair is left out unless g(r), smoothed, then falls to under 1 and under 0.6 of the peak within the range gathered.

| T (K) | Pair | Peak (Å) | Height | Minimum (Å) | Of the second round the first | Of the first round the second |
| --- | --- | --- | --- | --- | --- | --- |
| 300 | Zn–Zn | 3.73 | 4.3 | 4.35 | 1.01 | 1.01 |
| 425 | Zn–Zn | 3.83 | 3.2 | 4.50 | 1.06 | 1.06 |
| 550 | Zn–Zn | 3.83 | 2.9 | 4.85 | 1.34 | 1.34 |
| 650 | Zn–Zn | 3.83 | 2.4 | 4.80 | 1.33 | 1.33 |
| 775 | Zn–Zn | 3.78 | 1.9 | 5.05 | 1.55 | 1.55 |
| 300 | Zn–Br | 2.43 | 9.9 | 3.10 | 4.02 | 0.57 |
| 425 | Zn–Br | 2.43 | 8.8 | 3.15 | 4.06 | 0.58 |
| 550 | Zn–Br | 2.43 | 8.1 | 3.20 | 4.10 | 0.59 |
| 650 | Zn–Br | 2.38 | 7.5 | 3.20 | 4.12 | 0.59 |
| 775 | Zn–Br | 2.38 | 6.8 | 3.25 | 4.15 | 0.59 |
| 550 | Zn–La | 4.28 | 2.6 | 5.85 | 1.35 | 2.02 |
| 650 | Zn–La | 4.42 | 2.3 | 5.85 | 1.40 | 2.10 |
| 775 | Zn–La | 4.17 | 2.2 | 5.75 | 1.35 | 2.03 |
| 550 | Zn–Ce | 4.23 | 3.3 | 5.85 | 0.67 | 2.02 |
| 650 | Zn–Ce | 4.78 | 2.0 | 5.65 | 0.63 | 1.90 |
| 775 | Zn–Ce | 4.03 | 1.5 | 5.80 | 0.67 | 2.02 |
| 300 | Zn–Pb | 4.42 | 3.0 | 4.85 | 1.07 | 1.07 |
| 300 | Br–Br | 3.78 | 3.7 | 4.90 | 11.67 | 11.67 |
| 425 | Br–Br | 3.78 | 3.4 | 4.95 | 11.70 | 11.70 |
| 550 | Br–Br | 3.78 | 3.2 | 5.05 | 11.84 | 11.84 |
| 650 | Br–Br | 3.83 | 3.0 | 5.00 | 11.73 | 11.73 |
| 775 | Br–Br | 3.83 | 3.0 | 5.05 | 11.77 | 11.77 |
| 300 | Br–La | 3.03 | 9.5 | 4.00 | 0.76 | 8.00 |
| 425 | Br–La | 3.03 | 8.4 | 4.00 | 0.76 | 7.98 |
| 550 | Br–La | 3.03 | 7.8 | 3.95 | 0.76 | 7.97 |
| 650 | Br–La | 3.03 | 7.1 | 4.00 | 0.76 | 7.96 |
| 775 | Br–La | 2.98 | 6.5 | 4.10 | 0.75 | 7.91 |
| 300 | Br–Ce | 2.98 | 9.7 | 4.05 | 0.38 | 8.01 |
| 425 | Br–Ce | 2.98 | 8.4 | 4.05 | 0.38 | 8.00 |
| 550 | Br–Ce | 2.98 | 7.6 | 4.05 | 0.38 | 7.97 |
| 650 | Br–Ce | 2.98 | 7.1 | 4.05 | 0.38 | 7.96 |
| 775 | Br–Ce | 2.93 | 6.2 | 4.00 | 0.37 | 7.79 |
| 300 | Br–Pb | 2.88 | 4.5 | 4.20 | 1.16 | 8.12 |
| 425 | Br–Pb | 2.88 | 4.1 | 4.25 | 1.17 | 8.18 |
| 550 | Br–Pb | 2.93 | 3.8 | 4.30 | 1.18 | 8.24 |
| 650 | Br–Pb | 2.88 | 3.8 | 4.35 | 1.19 | 8.34 |
| 775 | Br–Pb | 2.93 | 3.7 | 4.35 | 1.18 | 8.23 |
| 300 | La–La | 4.73 | 6.4 | 5.75 | 1.50 | 1.50 |
| 425 | La–La | 4.78 | 4.4 | 5.80 | 1.50 | 1.50 |
| 300 | La–Ce | 5.23 | 4.1 | 5.75 | 0.50 | 1.00 |
| 300 | Ce–Ce | 4.73 | 10.0 | 5.35 | 1.00 | 1.00 |
| 425 | Ce–Ce | 4.78 | 8.9 | 5.40 | 1.00 | 1.00 |
| 550 | Ce–Ce | 4.73 | 9.2 | 5.60 | 1.00 | 1.00 |
| 650 | Ce–Ce | 4.78 | 8.4 | 5.65 | 1.00 | 1.00 |

### Vibrational spectra

Each element's spectrum is the power of the Fourier transform of its velocities, in overlapping windows of 4 ps, with the frequencies corrected for the time step. For comparison the 720 harmonic modes of the same box were found at 0 K by finite displacements, up to 7.6 THz, and none is imaginary beyond 0.3i THz. The difference between the two is from expansion and anharmonic motion.

The spectrum of Zn in 1/THz, smoothed by a Gaussian of σ = 0.15 THz, up to 8.6 THz and without the empty rows:

| THz | Harmonic | 300 K | 425 K | 550 K | 650 K | 775 K |
| --- | --- | --- | --- | --- | --- | --- |
| 0.12 | 0.006 | 0.004 | 0.014 | 0.017 | 0.028 | 0.043 |
| 0.38 | 0.006 | 0.017 | 0.042 | 0.055 | 0.064 | 0.084 |
| 0.62 | 0.040 | 0.056 | 0.102 | 0.121 | 0.123 | 0.148 |
| 0.88 | 0.109 | 0.120 | 0.174 | 0.180 | 0.176 | 0.201 |
| 1.12 | 0.179 | 0.185 | 0.223 | 0.206 | 0.206 | 0.214 |
| 1.38 | 0.242 | 0.239 | 0.234 | 0.214 | 0.217 | 0.205 |
| 1.62 | 0.256 | 0.246 | 0.217 | 0.211 | 0.207 | 0.194 |
| 1.88 | 0.208 | 0.210 | 0.185 | 0.188 | 0.182 | 0.178 |
| 2.12 | 0.177 | 0.166 | 0.152 | 0.162 | 0.163 | 0.161 |
| 2.38 | 0.130 | 0.134 | 0.134 | 0.150 | 0.154 | 0.146 |
| 2.62 | 0.146 | 0.129 | 0.128 | 0.142 | 0.142 | 0.132 |
| 2.88 | 0.122 | 0.123 | 0.117 | 0.120 | 0.118 | 0.116 |
| 3.12 | 0.080 | 0.102 | 0.101 | 0.098 | 0.097 | 0.101 |
| 3.38 | 0.076 | 0.079 | 0.084 | 0.085 | 0.087 | 0.090 |
| 3.62 | 0.051 | 0.063 | 0.068 | 0.074 | 0.082 | 0.080 |
| 3.88 | 0.038 | 0.061 | 0.063 | 0.068 | 0.077 | 0.074 |
| 4.12 | 0.054 | 0.069 | 0.069 | 0.067 | 0.075 | 0.073 |
| 4.38 | 0.110 | 0.073 | 0.075 | 0.069 | 0.076 | 0.073 |
| 4.62 | 0.085 | 0.077 | 0.080 | 0.075 | 0.078 | 0.073 |
| 4.88 | 0.084 | 0.085 | 0.085 | 0.079 | 0.082 | 0.079 |
| 5.12 | 0.087 | 0.088 | 0.088 | 0.084 | 0.089 | 0.086 |
| 5.38 | 0.067 | 0.088 | 0.092 | 0.097 | 0.099 | 0.093 |
| 5.62 | 0.099 | 0.096 | 0.104 | 0.116 | 0.111 | 0.104 |
| 5.88 | 0.079 | 0.128 | 0.125 | 0.133 | 0.125 | 0.117 |
| 6.12 | 0.188 | 0.183 | 0.147 | 0.150 | 0.130 | 0.124 |
| 6.38 | 0.160 | 0.204 | 0.164 | 0.165 | 0.128 | 0.121 |
| 6.62 | 0.229 | 0.177 | 0.183 | 0.176 | 0.133 | 0.117 |
| 6.88 | 0.163 | 0.169 | 0.192 | 0.176 | 0.132 | 0.112 |
| 7.12 | 0.252 | 0.191 | 0.166 | 0.146 | 0.120 | 0.107 |
| 7.38 | 0.201 | 0.178 | 0.117 | 0.101 | 0.103 | 0.097 |
| 7.62 | 0.237 | 0.105 | 0.075 | 0.066 | 0.081 | 0.081 |
| 7.88 | 0.035 | 0.042 | 0.045 | 0.042 | 0.059 | 0.067 |
| 8.12 | 0.000 | 0.020 | 0.028 | 0.027 | 0.045 | 0.054 |
| 8.38 | 0.000 | 0.014 | 0.020 | 0.020 | 0.037 | 0.042 |
| 8.62 | 0.000 | 0.010 | 0.015 | 0.016 | 0.029 | 0.034 |

The spectrum of Br in 1/THz, smoothed by a Gaussian of σ = 0.15 THz, up to 8.6 THz and without the empty rows:

| THz | Harmonic | 300 K | 425 K | 550 K | 650 K | 775 K |
| --- | --- | --- | --- | --- | --- | --- |
| 0.12 | 0.007 | 0.003 | 0.004 | 0.005 | 0.006 | 0.009 |
| 0.38 | 0.010 | 0.017 | 0.022 | 0.027 | 0.028 | 0.037 |
| 0.62 | 0.049 | 0.058 | 0.067 | 0.075 | 0.077 | 0.092 |
| 0.88 | 0.111 | 0.119 | 0.130 | 0.137 | 0.141 | 0.159 |
| 1.12 | 0.169 | 0.179 | 0.197 | 0.198 | 0.200 | 0.218 |
| 1.38 | 0.228 | 0.229 | 0.251 | 0.244 | 0.245 | 0.254 |
| 1.62 | 0.262 | 0.255 | 0.260 | 0.263 | 0.261 | 0.264 |
| 1.88 | 0.250 | 0.258 | 0.243 | 0.261 | 0.259 | 0.264 |
| 2.12 | 0.249 | 0.256 | 0.241 | 0.260 | 0.255 | 0.263 |
| 2.38 | 0.242 | 0.250 | 0.249 | 0.260 | 0.255 | 0.255 |
| 2.62 | 0.259 | 0.237 | 0.244 | 0.245 | 0.250 | 0.242 |
| 2.88 | 0.224 | 0.232 | 0.229 | 0.225 | 0.236 | 0.232 |
| 3.12 | 0.217 | 0.230 | 0.220 | 0.215 | 0.217 | 0.218 |
| 3.38 | 0.223 | 0.207 | 0.215 | 0.205 | 0.198 | 0.199 |
| 3.62 | 0.172 | 0.192 | 0.201 | 0.192 | 0.186 | 0.179 |
| 3.88 | 0.172 | 0.191 | 0.187 | 0.180 | 0.173 | 0.160 |
| 4.12 | 0.190 | 0.177 | 0.172 | 0.163 | 0.157 | 0.146 |
| 4.38 | 0.192 | 0.157 | 0.150 | 0.145 | 0.142 | 0.132 |
| 4.62 | 0.152 | 0.145 | 0.132 | 0.131 | 0.126 | 0.118 |
| 4.88 | 0.149 | 0.131 | 0.120 | 0.114 | 0.111 | 0.104 |
| 5.12 | 0.106 | 0.113 | 0.109 | 0.098 | 0.098 | 0.088 |
| 5.38 | 0.104 | 0.086 | 0.086 | 0.079 | 0.083 | 0.073 |
| 5.62 | 0.067 | 0.055 | 0.056 | 0.057 | 0.062 | 0.058 |
| 5.88 | 0.028 | 0.038 | 0.038 | 0.041 | 0.044 | 0.044 |
| 6.12 | 0.029 | 0.033 | 0.030 | 0.032 | 0.033 | 0.034 |
| 6.38 | 0.022 | 0.030 | 0.027 | 0.027 | 0.027 | 0.027 |
| 6.62 | 0.026 | 0.024 | 0.025 | 0.024 | 0.023 | 0.021 |
| 6.88 | 0.017 | 0.020 | 0.023 | 0.022 | 0.019 | 0.018 |
| 7.12 | 0.025 | 0.020 | 0.019 | 0.018 | 0.016 | 0.015 |
| 7.38 | 0.018 | 0.018 | 0.013 | 0.012 | 0.013 | 0.013 |
| 7.62 | 0.020 | 0.011 | 0.009 | 0.008 | 0.010 | 0.010 |
| 7.88 | 0.003 | 0.005 | 0.006 | 0.006 | 0.008 | 0.008 |
| 8.12 | 0.000 | 0.003 | 0.004 | 0.004 | 0.006 | 0.007 |
| 8.38 | 0.000 | 0.002 | 0.003 | 0.003 | 0.005 | 0.005 |
| 8.62 | 0.000 | 0.002 | 0.002 | 0.003 | 0.004 | 0.004 |

The spectrum of La in 1/THz, smoothed by a Gaussian of σ = 0.15 THz, up to 8.6 THz and without the empty rows:

| THz | Harmonic | 300 K | 425 K | 550 K | 650 K | 775 K |
| --- | --- | --- | --- | --- | --- | --- |
| 0.12 | 0.012 | 0.004 | 0.007 | 0.009 | 0.008 | 0.013 |
| 0.38 | 0.016 | 0.026 | 0.035 | 0.043 | 0.040 | 0.059 |
| 0.62 | 0.067 | 0.073 | 0.092 | 0.106 | 0.097 | 0.136 |
| 0.88 | 0.126 | 0.133 | 0.154 | 0.173 | 0.160 | 0.192 |
| 1.12 | 0.192 | 0.172 | 0.198 | 0.215 | 0.205 | 0.214 |
| 1.38 | 0.204 | 0.193 | 0.230 | 0.220 | 0.225 | 0.222 |
| 1.62 | 0.232 | 0.216 | 0.239 | 0.213 | 0.229 | 0.222 |
| 1.88 | 0.247 | 0.213 | 0.211 | 0.209 | 0.219 | 0.222 |
| 2.12 | 0.213 | 0.187 | 0.188 | 0.204 | 0.206 | 0.222 |
| 2.38 | 0.190 | 0.176 | 0.187 | 0.202 | 0.196 | 0.212 |
| 2.62 | 0.168 | 0.169 | 0.184 | 0.190 | 0.189 | 0.191 |
| 2.88 | 0.135 | 0.157 | 0.168 | 0.168 | 0.175 | 0.167 |
| 3.12 | 0.119 | 0.149 | 0.148 | 0.151 | 0.156 | 0.154 |
| 3.38 | 0.114 | 0.139 | 0.143 | 0.146 | 0.151 | 0.149 |
| 3.62 | 0.092 | 0.164 | 0.175 | 0.176 | 0.173 | 0.160 |
| 3.88 | 0.152 | 0.221 | 0.226 | 0.226 | 0.205 | 0.190 |
| 4.12 | 0.254 | 0.267 | 0.260 | 0.243 | 0.233 | 0.217 |
| 4.38 | 0.336 | 0.299 | 0.263 | 0.236 | 0.243 | 0.218 |
| 4.62 | 0.320 | 0.303 | 0.247 | 0.222 | 0.224 | 0.196 |
| 4.88 | 0.307 | 0.265 | 0.207 | 0.190 | 0.184 | 0.163 |
| 5.12 | 0.244 | 0.184 | 0.145 | 0.142 | 0.139 | 0.125 |
| 5.38 | 0.129 | 0.100 | 0.094 | 0.093 | 0.095 | 0.090 |
| 5.62 | 0.053 | 0.053 | 0.056 | 0.057 | 0.061 | 0.065 |
| 5.88 | 0.026 | 0.033 | 0.032 | 0.037 | 0.042 | 0.048 |
| 6.12 | 0.011 | 0.022 | 0.022 | 0.025 | 0.032 | 0.034 |
| 6.38 | 0.007 | 0.017 | 0.017 | 0.019 | 0.023 | 0.023 |
| 6.62 | 0.008 | 0.013 | 0.014 | 0.016 | 0.017 | 0.017 |
| 6.88 | 0.005 | 0.010 | 0.011 | 0.013 | 0.013 | 0.013 |
| 7.12 | 0.005 | 0.008 | 0.008 | 0.010 | 0.010 | 0.010 |
| 7.38 | 0.002 | 0.007 | 0.006 | 0.008 | 0.008 | 0.008 |
| 7.62 | 0.002 | 0.005 | 0.005 | 0.006 | 0.006 | 0.007 |
| 7.88 | 0.000 | 0.004 | 0.004 | 0.005 | 0.005 | 0.006 |
| 8.12 | 0.000 | 0.003 | 0.003 | 0.004 | 0.004 | 0.005 |
| 8.38 | 0.000 | 0.002 | 0.003 | 0.003 | 0.003 | 0.004 |
| 8.62 | 0.000 | 0.002 | 0.002 | 0.002 | 0.003 | 0.003 |

The spectrum of Ce in 1/THz, smoothed by a Gaussian of σ = 0.15 THz, up to 8.6 THz and without the empty rows:

| THz | Harmonic | 300 K | 425 K | 550 K | 650 K | 775 K |
| --- | --- | --- | --- | --- | --- | --- |
| 0.12 | 0.012 | 0.004 | 0.006 | 0.011 | 0.010 | 0.016 |
| 0.38 | 0.017 | 0.023 | 0.035 | 0.052 | 0.046 | 0.059 |
| 0.62 | 0.072 | 0.064 | 0.093 | 0.111 | 0.113 | 0.129 |
| 0.88 | 0.140 | 0.126 | 0.168 | 0.166 | 0.168 | 0.184 |
| 1.12 | 0.195 | 0.180 | 0.214 | 0.205 | 0.194 | 0.208 |
| 1.38 | 0.201 | 0.213 | 0.219 | 0.227 | 0.217 | 0.228 |
| 1.62 | 0.229 | 0.233 | 0.215 | 0.235 | 0.224 | 0.240 |
| 1.88 | 0.236 | 0.228 | 0.193 | 0.204 | 0.206 | 0.234 |
| 2.12 | 0.209 | 0.209 | 0.184 | 0.185 | 0.206 | 0.226 |
| 2.38 | 0.199 | 0.198 | 0.198 | 0.191 | 0.221 | 0.206 |
| 2.62 | 0.174 | 0.186 | 0.199 | 0.174 | 0.221 | 0.178 |
| 2.88 | 0.140 | 0.175 | 0.181 | 0.153 | 0.189 | 0.165 |
| 3.12 | 0.129 | 0.155 | 0.163 | 0.153 | 0.145 | 0.164 |
| 3.38 | 0.125 | 0.130 | 0.160 | 0.155 | 0.138 | 0.159 |
| 3.62 | 0.105 | 0.139 | 0.184 | 0.167 | 0.170 | 0.170 |
| 3.88 | 0.178 | 0.190 | 0.222 | 0.212 | 0.210 | 0.192 |
| 4.12 | 0.268 | 0.257 | 0.242 | 0.256 | 0.228 | 0.204 |
| 4.38 | 0.326 | 0.300 | 0.238 | 0.266 | 0.228 | 0.211 |
| 4.62 | 0.304 | 0.297 | 0.228 | 0.235 | 0.209 | 0.200 |
| 4.88 | 0.294 | 0.251 | 0.208 | 0.191 | 0.169 | 0.158 |
| 5.12 | 0.216 | 0.169 | 0.154 | 0.143 | 0.131 | 0.117 |
| 5.38 | 0.111 | 0.094 | 0.092 | 0.087 | 0.098 | 0.091 |
| 5.62 | 0.045 | 0.051 | 0.051 | 0.051 | 0.066 | 0.066 |
| 5.88 | 0.023 | 0.029 | 0.033 | 0.035 | 0.044 | 0.044 |
| 6.12 | 0.010 | 0.020 | 0.025 | 0.025 | 0.029 | 0.031 |
| 6.38 | 0.007 | 0.018 | 0.019 | 0.019 | 0.021 | 0.021 |
| 6.62 | 0.008 | 0.013 | 0.015 | 0.017 | 0.017 | 0.016 |
| 6.88 | 0.005 | 0.009 | 0.012 | 0.014 | 0.013 | 0.013 |
| 7.12 | 0.005 | 0.007 | 0.009 | 0.010 | 0.011 | 0.011 |
| 7.38 | 0.002 | 0.006 | 0.006 | 0.007 | 0.009 | 0.009 |
| 7.62 | 0.002 | 0.005 | 0.005 | 0.006 | 0.007 | 0.007 |
| 7.88 | 0.000 | 0.003 | 0.004 | 0.005 | 0.006 | 0.006 |
| 8.12 | 0.000 | 0.003 | 0.003 | 0.004 | 0.004 | 0.005 |
| 8.38 | 0.000 | 0.002 | 0.003 | 0.003 | 0.004 | 0.004 |
| 8.62 | 0.000 | 0.002 | 0.002 | 0.003 | 0.003 | 0.003 |

The spectrum of Pb in 1/THz, smoothed by a Gaussian of σ = 0.15 THz, up to 8.6 THz and without the empty rows:

| THz | Harmonic | 300 K | 425 K | 550 K | 650 K | 775 K |
| --- | --- | --- | --- | --- | --- | --- |
| 0.12 | 0.019 | 0.015 | 0.021 | 0.026 | 0.030 | 0.044 |
| 0.38 | 0.059 | 0.109 | 0.127 | 0.146 | 0.148 | 0.182 |
| 0.62 | 0.300 | 0.316 | 0.362 | 0.390 | 0.398 | 0.433 |
| 0.88 | 0.537 | 0.554 | 0.602 | 0.619 | 0.623 | 0.630 |
| 1.12 | 0.662 | 0.640 | 0.648 | 0.635 | 0.637 | 0.617 |
| 1.38 | 0.571 | 0.553 | 0.549 | 0.498 | 0.495 | 0.463 |
| 1.62 | 0.462 | 0.405 | 0.395 | 0.349 | 0.349 | 0.323 |
| 1.88 | 0.258 | 0.251 | 0.228 | 0.218 | 0.241 | 0.233 |
| 2.12 | 0.144 | 0.154 | 0.141 | 0.150 | 0.166 | 0.171 |
| 2.38 | 0.104 | 0.119 | 0.109 | 0.124 | 0.126 | 0.127 |
| 2.62 | 0.108 | 0.107 | 0.099 | 0.105 | 0.108 | 0.104 |
| 2.88 | 0.103 | 0.105 | 0.096 | 0.096 | 0.095 | 0.096 |
| 3.12 | 0.094 | 0.102 | 0.091 | 0.093 | 0.087 | 0.088 |
| 3.38 | 0.083 | 0.090 | 0.084 | 0.089 | 0.078 | 0.078 |
| 3.62 | 0.071 | 0.085 | 0.078 | 0.083 | 0.070 | 0.068 |
| 3.88 | 0.092 | 0.085 | 0.076 | 0.078 | 0.063 | 0.060 |
| 4.12 | 0.091 | 0.074 | 0.068 | 0.066 | 0.056 | 0.052 |
| 4.38 | 0.070 | 0.059 | 0.054 | 0.052 | 0.048 | 0.045 |
| 4.62 | 0.048 | 0.046 | 0.042 | 0.042 | 0.040 | 0.038 |
| 4.88 | 0.039 | 0.037 | 0.033 | 0.033 | 0.032 | 0.031 |
| 5.12 | 0.028 | 0.028 | 0.025 | 0.026 | 0.025 | 0.024 |
| 5.38 | 0.021 | 0.018 | 0.018 | 0.019 | 0.019 | 0.018 |
| 5.62 | 0.010 | 0.011 | 0.012 | 0.012 | 0.013 | 0.014 |
| 5.88 | 0.003 | 0.007 | 0.007 | 0.008 | 0.009 | 0.010 |
| 6.12 | 0.002 | 0.005 | 0.005 | 0.006 | 0.007 | 0.007 |
| 6.38 | 0.001 | 0.004 | 0.004 | 0.005 | 0.005 | 0.005 |
| 6.62 | 0.001 | 0.003 | 0.003 | 0.004 | 0.004 | 0.004 |
| 6.88 | 0.001 | 0.002 | 0.003 | 0.003 | 0.003 | 0.003 |
| 7.12 | 0.001 | 0.002 | 0.002 | 0.003 | 0.003 | 0.003 |
| 7.38 | 0.001 | 0.002 | 0.002 | 0.002 | 0.002 | 0.002 |
| 7.62 | 0.001 | 0.001 | 0.001 | 0.002 | 0.002 | 0.002 |
| 7.88 | 0.000 | 0.001 | 0.001 | 0.001 | 0.001 | 0.001 |
| 8.12 | 0.000 | 0.001 | 0.001 | 0.001 | 0.001 | 0.001 |
| 8.38 | 0.000 | 0.001 | 0.001 | 0.001 | 0.001 | 0.001 |
| 8.62 | 0.000 | 0.000 | 0.001 | 0.001 | 0.001 | 0.001 |

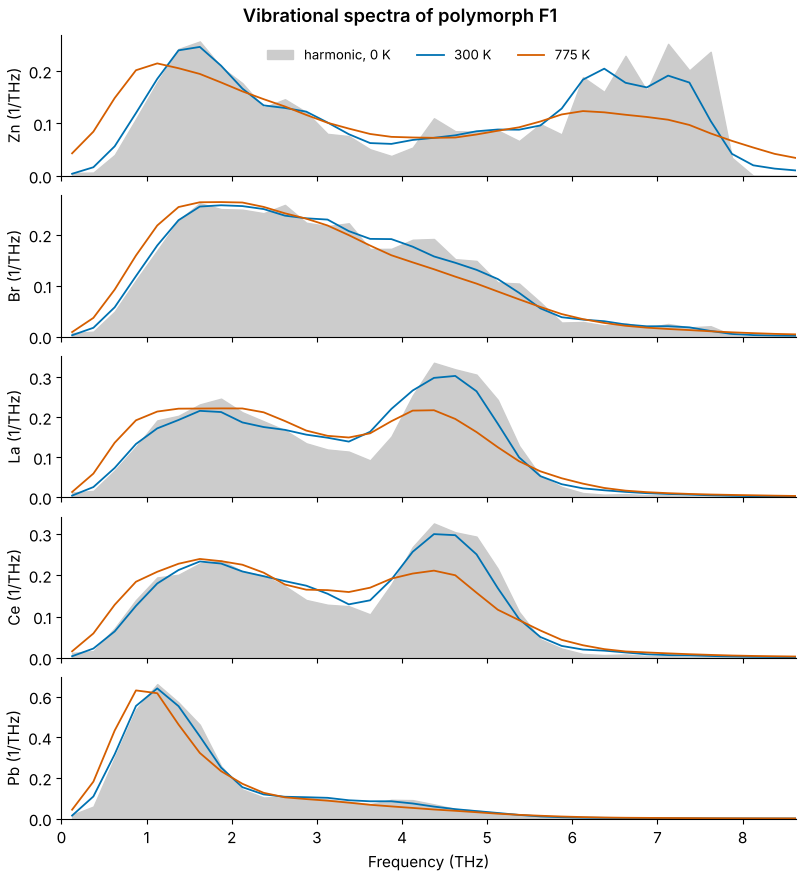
Each element's vibrational spectrum in polymorph F1, from its velocities at 300 and 775 K, over the harmonic spectrum of the same box at 0 K (grey). Each curve has an area of 1.

Each element's mean frequency is the first moment of its spectrum before smoothing, from 0.2 THz to a quarter above the highest harmonic mode. Broad tails count in it, so it can rise while the peaks fall. The table has it in THz, with the error from the scatter between parts of the run, and its change from the harmonic one.

| Element | Harmonic | 300 K | 425 K | 550 K | 650 K | 775 K |
| --- | --- | --- | --- | --- | --- | --- |
| Zn | 4.30 | 4.20 ± 0.07 (−2.4%) | 4.02 ± 0.05 (−6.7%) | 3.95 ± 0.03 (−8.2%) | 3.93 ± 0.08 (−8.6%) | 3.87 ± 0.05 (−10.0%) |
| Br | 3.12 | 3.09 ± 0.02 (−0.9%) | 3.04 ± 0.02 (−2.4%) | 3.00 ± 0.01 (−3.8%) | 3.01 ± 0.01 (−3.5%) | 2.94 ± 0.02 (−5.8%) |
| La | 3.27 | 3.31 ± 0.04 (+1.4%) | 3.16 ± 0.02 (−3.1%) | 3.12 ± 0.02 (−4.3%) | 3.15 ± 0.02 (−3.7%) | 3.05 ± 0.02 (−6.7%) |
| Ce | 3.22 | 3.25 ± 0.10 (+0.8%) | 3.15 ± 0.02 (−2.1%) | 3.13 ± 0.02 (−2.7%) | 3.12 ± 0.06 (−3.1%) | 3.03 ± 0.07 (−5.8%) |
| Pb | 1.81 | 1.81 ± 0.02 (+0.2%) | 1.75 ± 0.04 (−3.3%) | 1.75 ± 0.03 (−3.0%) | 1.72 ± 0.02 (−4.7%) | 1.70 ± 0.01 (−6.2%) |

In the runs beside the melt the potential warned, for 2% of the configurations, that its answers are less reliable.

## Surface energies, cleavage and equilibrium shape of La₂CeZn₃Pb₃Br₂₁, polymorph F1

### Set-up

The slabs are cut from F1-1, the ordering of polymorph F1 that stands for the most weight at 300 K, 99%. All the spins start parallel. No other order or filling of the orbitals was tried in the slabs. U is 7.1 eV on Ce, as calculated for this crystal. The crystal's cell and atoms were relaxed without U, and are kept. Miller indices refer to the conventional P1 cell with a = 10.506, b = 12.203 and c = 15.747 Å, α = 67.8°, β = 77.7° and γ = 89.7°.

A face's energy γ is what it costs to make a unit of its area, found from a slab with two faces: γ = (E_slab − N e_crystal)/2A, where the slab has N atoms and A is the area of one side. It sets which faces a crystal shows, where it cleaves, and how much small particles or thin films pay for their surface.

The many faces and cuts are ranked first in PET-OMat, an open machine-learned potential trained on PBE and PBE+U, with the D3 dispersion correction added. The faces tried are the lattice's densest planes and those whose planes of atoms lie furthest apart. Each is cut between every two planes of atoms, through a plane whose atoms can be shared between the two sides, and along the path that breaks the weakest bonds, which needn't be flat. Every slab has the crystal's own composition. The lowest cuts are relaxed with their middle held, first in their own symmetry and then after a random shake of 0.1 Å.

### The ranking in PET-OMat

| Face | Spacing of lattice planes (Å) | Widest empty space between planes of atoms (Å) | Faces of its kind, with their opposites |
| --- | --- | --- | --- |
| (001) | 14.19 | 0.83 | 2 |
| (010) | 11.26 | 0.42 | 2 |
| (011) | 11.16 | 1.51 | 2 |
| (100) | 10.23 | 0.42 | 2 |
| (101) | 9.38 | 0.46 | 2 |
| (111) | 7.93 | 0.32 | 2 |
| (1 −1 0) | 7.91 | 0.54 | 2 |
| (1 0 −1) | 7.52 | 0.73 | 2 |
| (0 1 −1) | 7.52 | 0.47 | 2 |
| (012) | 7.44 | 0.50 | 2 |
| (410) | 2.45 | 1.41 | 2 |
| (201) | 5.21 | 1.30 | 2 |
| (0 1 −2) | 5.17 | 1.17 | 2 |
| (231) | 3.13 | 1.05 | 2 |

(410) gave no usable slab, being too large or rejected as below.

For the cuts that were relaxed the program returned the following, with energies in J/m². Each relaxation has at most 90 steps, and a shake is kept only if it gains over 0.02 J/m² and 4%. A result is rejected if an atom moves over 3 Å, atoms come too close, the slab swells by 2.4 Å or its surface energy falls below −0.03 J/m², which may also drop a real reconstruction. Broken bonds are counted for one surface cell, whose area is given. A bond's cutoff is put in the widest gap among that pair's distances in the crystal, between 1.15 and 1.4 times the shortest, which gives 3.81 Å for La–Br, 3.68 Å for Pb–Br, 3.81 Å for Ce–Br and 3.01 Å for Zn–Br.

| Face | Atoms | Area (Å²) | Like sides | Broken bonds | Largest move (Å) | As cut | Relaxed | Shaken |
| --- | --- | --- | --- | --- | --- | --- | --- | --- |
| (011) | 60 | 163.0 | no | 3 Zn–Br, 2 La–Br, 3 Pb–Br, 1 Ce–Br | 1.47 | 0.446 | 0.229 | 0.229 |
| (011) | 60 | 163.0 | no | 6 Zn–Br, 1 Ce–Br, 2 La–Br, 3 Pb–Br | 1.18 | 0.475 | 0.264 | 0.264 |
| (010) | 60 | 161.6 | no | 1 La–Br, 3 Zn–Br, 5 Pb–Br, 2 Ce–Br | 1.70 | 0.425 | 0.271 | 0.271 |
| (001) | 120 | 256.4 | no | 2 Ce–Br, 6 Pb–Br, 4 Zn–Br, 4 La–Br | 1.83 | 0.459 | 0.276 | 0.276 |
| (001) | 60 | 128.2 | no | 1 Ce–Br, 3 Pb–Br, 2 Zn–Br, 2 La–Br | 1.83 | 0.459 | 0.276 | 0.276 |
| (001) | 120 | 256.4 | no | 6 Pb–Br, 6 La–Br, 4 Zn–Br | 1.85 | 0.461 | 0.279 | 0.279 |
| (001) | 60 | 128.2 | no | 3 Pb–Br, 3 La–Br, 2 Zn–Br | 1.85 | 0.461 | 0.279 | 0.279 |
| (1 −1 0) | 120 | 230.1 | no | 11 Pb–Br, 4 La–Br, 2 Ce–Br, 3 Zn–Br | 2.48 | 0.531 | 0.282 | 0.282 |
| (1 −1 0) | 120 | 230.1 | no | 8 Pb–Br, 6 La–Br, 2 Ce–Br | 2.30 | 0.406 | 0.284 | 0.284 |
| (1 −1 0) | 120 | 230.1 | no | 3 Ce–Br, 9 Pb–Br, 6 La–Br | 1.86 | 0.419 | 0.293 (cut to 40 steps, as more were rejected) | rejected |
| (0 1 −2) | 120 | 352.0 | no | 3 Ce–Br, 15 Pb–Br, 3 Zn–Br, 6 La–Br | 0.86 | 0.436 | 0.297 | 0.297 |
| (201) | 120 | 349.5 | no | 5 Ce–Br, 10 La–Br, 12 Pb–Br | 1.28 | 0.429 | 0.299 | 0.299 |
| (100) | 60 | 177.9 | no | 1 Ce–Br, 4 La–Br, 8 Pb–Br | 1.06 | 0.383 | 0.317 | 0.317 |
| (111) | 120 | 229.3 | no | 3 Ce–Br, 5 Zn–Br, 9 Pb–Br, 3 La–Br | 2.33 | 0.603 | 0.319 | rejected |
| (201) | 120 | 349.5 | no | 3 Ce–Br, 9 Pb–Br, 6 La–Br, 3 Zn–Br | 0.58 | 0.412 | 0.320 | 0.320 |
| (100) | 120 | 355.8 | no | 8 La–Br, 2 Zn–Br, 16 Pb–Br, 1 Ce–Br | 1.31 | 0.448 | 0.321 | 0.321 |
| (231) | 180 | 581.6 | no | 8 Ce–Br, 21 Pb–Br, 6 Zn–Br, 16 La–Br | 2.68 | 0.491 | 0.322 | 0.322 |
| (100) | 120 | 355.8 | no | 3 La–Br, 2 Zn–Br, 16 Pb–Br, 6 Ce–Br | 1.31 | 0.455 | 0.325 (cut to 40 steps, as more were rejected) | rejected |
| (111) | 120 | 229.3 | no | 14 Pb–Br, 4 Ce–Br, 5 La–Br | 1.49 | 0.474 | 0.331 | 0.331 |
| (010) | 60 | 161.6 | no | 4 La–Br, 6 Pb–Br, 3 Zn–Br, 1 Ce–Br | 2.18 | 0.537 | 0.332 | 0.332 |
| (101) | 60 | 194.0 | no | 7 La–Br, 8 Pb–Br | 1.88 | 0.566 | 0.333 | 0.333 |
| (111) | 120 | 229.3 | no | 5 Zn–Br, 3 La–Br, 9 Pb–Br, 3 Ce–Br | 2.07 | 0.602 | 0.335 (cut to 40 steps, as more were rejected) | rejected |
| (111) | 120 | 229.3 | no | 12 Pb–Br, 4 Ce–Br, 4 La–Br | 0.91 | 0.482 | 0.337 | 0.337 |
| (010) | 60 | 161.6 | no | 2 Ce–Br, 6 Pb–Br, 3 La–Br, 3 Zn–Br | 2.65 | 0.539 | 0.343 | 0.330 |
| (231) | 180 | 581.6 | no | 30 Pb–Br, 6 Ce–Br, 12 La–Br | 1.00 | 0.409 | 0.343 | 0.343 |
| (010) | 120 | 323.3 | no | 4 Ce–Br, 12 Pb–Br, 6 La–Br, 6 Zn–Br | 2.64 | 0.539 | 0.344 | 0.330 |
| (1 −1 0) | 120 | 230.1 | no | 2 La–Br, 3 Zn–Br, 8 Pb–Br, 2 Ce–Br | 1.70 | 0.532 | 0.346 | 0.346 |
| (0 1 −2) | 120 | 352.0 | no | 4 La–Br, 21 Pb–Br, 2 Ce–Br, 3 Zn–Br | 1.63 | 0.479 | 0.361 (cut to 40 steps, as more were rejected) | rejected |
| (011) | 60 | 163.0 | no | 8 La–Br, 9 Pb–Br, 4 Ce–Br | 0.97 | 0.490 | 0.362 | 0.362 |
| (201) | 120 | 349.5 | no | 21 Pb–Br, 4 La–Br, 2 Ce–Br, 3 Zn–Br | 1.30 | 0.478 | 0.364 | 0.364 |
| (011) | 120 | 325.9 | no | 18 Pb–Br, 8 Ce–Br, 16 La–Br | 1.74 | 0.508 | 0.367 | 0.367 |
| (012) | 120 | 244.7 | no | 3 Ce–Br, 8 Pb–Br, 4 Zn–Br, 8 La–Br | 2.01 | 0.615 | 0.370 | 0.370 |
| (101) | 60 | 194.0 | no | 6 La–Br, 12 Pb–Br, 2 Ce–Br | 1.60 | 0.466 | 0.370 | 0.370 |
| (0 1 −1) | 120 | 242.0 | no | 3 Zn–Br, 5 La–Br, 9 Pb–Br, 3 Ce–Br | 2.08 | 0.699 | 0.371 (cut to 40 steps, as more were rejected) | rejected |
| (231) | 180 | 581.6 | no | 7 Ce–Br, 14 La–Br, 24 Pb–Br, 9 Zn–Br | 2.49 | 0.577 | 0.371 (cut to 40 steps, as more were rejected) | rejected |
| (012) | 120 | 244.7 | no | 4 Zn–Br, 5 La–Br, 8 Pb–Br, 6 Ce–Br | 1.93 | 0.615 | 0.373 | 0.373 |
| (101) | 60 | 194.0 | no | 1 Zn–Br, 3 Ce–Br, 7 Pb–Br, 4 La–Br | 2.64 | 0.630 | 0.382 (cut to 40 steps, as more were rejected) | rejected |
| (101) | 60 | 194.0 | no | 3 La–Br, 1 Zn–Br, 7 Pb–Br, 4 Ce–Br | 2.42 | 0.619 | 0.384 (cut to 40 steps, as more were rejected) | rejected |
| (101) | 60 | 194.0 | no | 7 La–Br, 1 Zn–Br, 7 Pb–Br | 2.49 | 0.632 | 0.384 (cut to 40 steps, as more were rejected) | rejected |
| (0 1 −1) | 120 | 242.0 | no | 5 La–Br, 4 Zn–Br, 8 Pb–Br, 3 Ce–Br | 2.92 | 0.665 | 0.388 | 0.372 |
| (0 1 −1) | 120 | 242.0 | no | 5 La–Br, 14 Pb–Br, 2 Ce–Br | 1.13 | 0.505 | 0.391 (cut to 15 steps, as more were rejected) | rejected |
| (1 0 −1) | 120 | 241.9 | no | 18 Pb–Br, 1 Ce–Br, 2 La–Br, 3 Zn–Br | 1.30 | 0.636 | 0.397 | 0.397 |
| (1 0 −1) | 120 | 241.9 | no | 12 Pb–Br, 6 La–Br, 3 Ce–Br, 3 Zn–Br | 1.07 | 0.635 | 0.421 | 0.421 |
| (001) | 60 | 128.2 | no | 5 Pb–Br, 4 La–Br | 2.98 | 0.561 | 0.421 | rejected |
| (010) | 60 | 161.6 | no | 7 Pb–Br, 7 La–Br, 1 Ce–Br | 1.90 | 0.649 | 0.426 (cut to 40 steps, as more were rejected) | rejected |
| (0 1 −2) | 120 | 352.0 | no | 6 La–Br, 3 Ce–Br, 18 Pb–Br | 1.14 | 0.549 | 0.431 (cut to 15 steps, as more were rejected) | rejected |
| (010) | 60 | 161.6 | no | 7 Pb–Br, 6 La–Br, 1 Ce–Br | 2.20 | 0.580 | 0.437 (cut to 40 steps, as more were rejected) | rejected |
| (011) | 60 | 163.0 | no | 9 Pb–Br, 4 Ce–Br, 8 La–Br | 1.66 | 0.635 | 0.451 | 0.451 |
| (0 1 −2) | 120 | 352.0 | no | 9 La–Br, 18 Pb–Br, 2 Ce–Br | 1.34 | 0.579 | 0.485 (cut to 15 steps, as more were rejected) | rejected |
| (011) | 60 | 163.0 | no | 4 La–Br, 6 Pb–Br, 2 Ce–Br | 2.25 | 0.780 | 0.492 | 0.492 |
| (012) | 120 | 244.7 | no | 11 Pb–Br, 10 La–Br, 3 Ce–Br | 1.09 | 0.675 | 0.496 (cut to 15 steps, as more were rejected) | rejected |
| (101) | 60 | 194.0 | no | 15 Pb–Br, 2 La–Br, 2 Ce–Br, 1 Zn–Br | 1.55 | 0.588 | 0.498 (cut to 40 steps, as more were rejected) | rejected |
| (012) | 120 | 244.7 | no | 14 Pb–Br, 12 La–Br, 4 Ce–Br | 2.07 | 0.718 | 0.510 (cut to 40 steps, as more were rejected) | rejected |
| (1 0 −1) | 120 | 241.9 | no | 2 Ce–Br, 4 La–Br, 18 Pb–Br | 2.25 | 0.658 | 0.549 | 0.538 |
| (001) | 60 | 128.2 | no | 6 Pb–Br, 4 La–Br | 1.66 | 0.741 | 0.574 | 0.574 |
| (1 0 −1) | 120 | 241.9 | no | 3 Ce–Br, 6 La–Br, 15 Pb–Br | 1.87 | 0.969 | 0.768 | 0.768 |

A face's best cut is its lowest, though a tie within 5% goes to one with like sides, and then to the one with fewest atoms. The whole ranking took 13 minutes on a machine with 16 CPU cores.

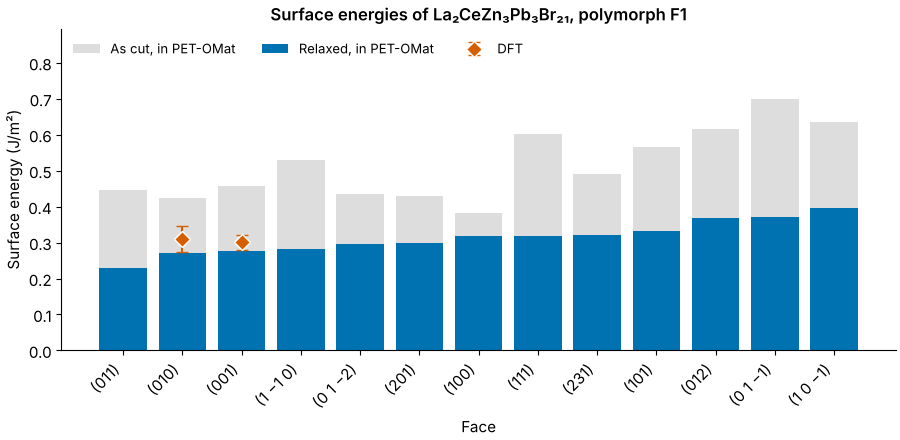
The energy of each face's best cut, before and after relaxing in PET-OMat, and in DFT for the faces that were run there, with their numerical errors where those are larger than the markers.

### The equilibrium shape

By Wulff's construction, the shape of least surface energy for its volume has each face at a distance from the centre in proportion to its γ. A face whose plane lies outside the others' doesn't appear. Where a slab's sides differ, both get their mean energy.

| Face | γ (J/m²) | Share of the area |
| --- | --- | --- |
| (011) | 0.229 | 24% |
| (010) | 0.271 | 10% |
| (001) | 0.276 | 18% |
| (1 −1 0) | 0.282 | 12% |
| (0 1 −2) | 0.297 | 6% |
| (201) | 0.299 | 9% |
| (100) | 0.317 | 9% |
| (111) | 0.319 | 4% |
| (231) | 0.322 | 4% |
| (101) | 0.333 | 4% |
| (012) | 0.370 | none |
| (0 1 −1) | 0.371 | none |
| (1 0 −1) | 0.397 | none |

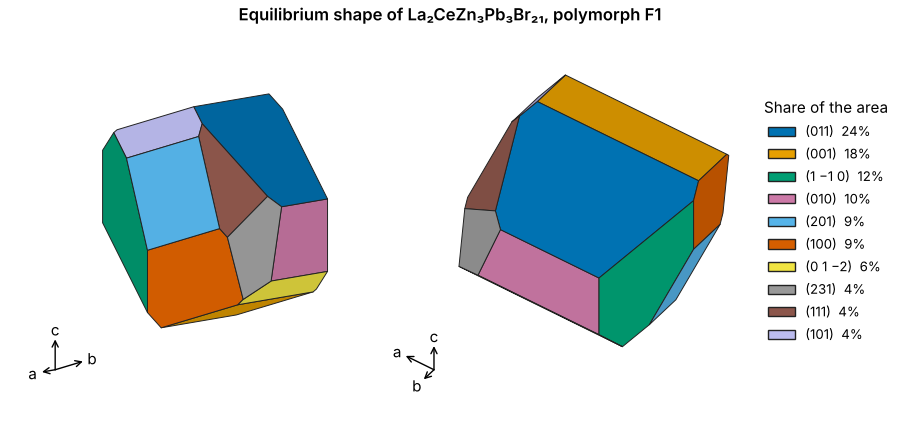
The equilibrium shape by Wulff's construction from PET-OMat's surface energies, seen from two directions. Faces that symmetry makes equal share a colour with their opposites, and the arrows are the cell's edges. It lacks (410), which gave no usable slab.

The mean over the area is Σ share × γ = 0.278 J/m², and the faces' spread about it is 12% of that. With the distances in units of γ, the shape has an area of 1.314 and a volume of 0.1216, so its shape factor A/V^(2/3) is 5.35, against (36π)^(1/3) = 4.84 for a sphere. The crystal has 30.32 Å³ an atom, so a particle whose volume is that of a cube of side L has a surface energy per atom of 17.32 meV/Å² × 5.35 × 30.32 Å³/L, which is 56 meV for 5 nm, 14 meV for 20 nm and 3 meV for 100 nm.

### Slabs in DFT

The faces (001) and (010) are calculated in r²SCAN+rVV10+U, in VASP with a 600 eV cutoff. Each run starts from PET-OMat's slab. After each DFT point, the next geometry is the least of PET-OMat's energy with its slope corrected to DFT's forces, within 0.2 Å.

#### The (001) face

The slab has 60 atoms in 1 repeat of the crystal, and as cut is 14.3 Å thick between its outermost atoms, with 15.6 Å of vacuum. Its surface cell is 10.506 by 12.203 Å at 89.7°, with an area of 128.21 Å², and its k-mesh is 2×1×1. The cut breaks 1 Ce–Br bond, 3 Pb–Br bonds, 2 Zn–Br bonds and 2 La–Br bonds in each surface cell. For speed the projectors are applied in real space, here and in the crystal's run. Its two sides differ, so a dipole correction is applied, and the energy is the mean of the two. The 23 atoms nearest the middle are held.

The crystal itself is calculated first, in a cell with the same surface vectors and a 2×1×1 mesh, so that errors of the mesh cancel. VASP printed:

```
  FREE ENERGIE OF THE ION-ELECTRON SYSTEM (eV)
  ---------------------------------------------------
  free  energy   TOTEN  =     -1200.11480092 eV

  energy  without entropy=    -1200.11480092  energy(sigma->0) =    -1200.11480092

 POSITION                                       TOTAL-FORCE (eV/Angst)
 -----------------------------------------------------------------------------------
      0.29347      1.75745      0.41319         0.004401     -0.003081      0.014570
      5.86262      0.70480      1.66019         0.005403     -0.009256     -0.011857
      4.95532     11.87574      5.14495        -0.003755      0.005343      0.005610
     10.52527     10.81595      6.39785         0.010670     -0.000562      0.007195
      9.55576      9.77682      9.86297         0.010282      0.017572      0.007682
      4.63082      8.73408     11.12950         0.007641      0.017812     -0.012405
     10.75620      5.72622      1.70977         0.000887      0.014652     -0.004900
      1.75721      2.33624      4.26759        -0.022302     -0.057332     -0.111060
      9.16649      2.15296      2.06753         0.002435     -0.002546      0.001082
      8.82095      4.25488      5.19756        -0.017889     -0.025624     -0.019010
      2.45075      2.77167      0.50509        -0.002900     -0.007636     -0.020040
      0.99930     11.57583      0.47967        -0.001157      0.002195      0.001053
      2.46844      8.33899      3.19754         0.020194     -0.012700      0.019048
      3.97927     11.83103      2.83701         0.004255      0.006348     -0.007684
      7.68245      7.67919      0.94716        -0.000262      0.004351     -0.002134
     10.19854      4.16801      8.52681        -0.008175     -0.047696      0.063242
     10.56314     11.31072      4.07510        -0.019706      0.008942      0.015952
     10.32831     13.06180      7.35593        -0.028346     -0.031297     -0.008283
      9.26119      7.13204     13.52768        -0.006199      0.007848      0.007260
      7.67033     15.77729     13.77807         0.000638      0.001838      0.003688
      4.82948      3.63331      6.46421         0.103660      0.036918     -0.029825
      6.43401     12.44591      8.97405        -0.010997     -0.031979      0.018907
      3.31285     12.27432      6.79244         0.033535     -0.082432     -0.017232
      2.96632     14.38061      9.90524         0.021892     -0.035668      0.097544
      7.11139     12.89156      5.21982        -0.002496     -0.011911     -0.025618
      5.60016      9.49331      5.20857        -0.009371     -0.002920     -0.007248
      7.08248      6.26816      7.89513        -0.081181     -0.026066      0.043901
      8.58285      9.73465      7.56040        -0.000346      0.018362     -0.006612
      1.76011      5.58352      5.69774         0.074456     -0.002491     -0.042787
      4.34100     14.28055     13.26825        -0.002497      0.003791      0.003974
      4.66240      9.23136      8.80665        -0.014422      0.004867      0.009522
      4.42195     10.97134     12.09309        -0.006635     -0.007032      0.007624
      7.37504     11.00230      2.07009        -0.012860      0.007033      0.001752
      8.92121      7.74268      4.33810        -0.037387      0.039130     -0.099452
      9.51929     13.75653     11.16312         0.000719     -0.000057     -0.002286
     11.02985     10.35770     13.70669         0.005204     -0.027727      0.006800
      7.92989     10.18259     11.52290         0.002066     -0.000122      0.003239
      4.21832      6.33965      0.47164        -0.006471      0.006149     -0.002553
     11.71540     10.79057      9.94819        -0.009807     -0.010663     -0.021292
     10.19929      7.39109      9.91445         0.004446      0.028376      0.046313
     11.73846     16.37175     12.65048         0.012124     -0.021794      0.016926
     13.18969      7.65809     12.30017         0.004271     -0.004702     -0.003732
      6.43990     15.71008     10.39552        -0.007673     -0.001880     -0.001924
      5.58559      6.25347      3.82496         0.003531      0.002245      0.006316
      6.08339      6.83068     11.53175         0.002398      0.001799      0.003168
      5.65459      2.94232      2.62762        -0.001761     -0.001215      0.008544
     11.96537      8.89957      6.80216         0.037433      0.022749      0.005883
      3.00970      5.68774      9.06907        -0.009755      0.003863     -0.001460
      5.19996      8.84070      2.22907        -0.001325      0.004071     -0.003366
      7.99071      4.97029      2.40543        -0.003263      0.000290     -0.008371
      3.96531     16.87595     11.68845         0.000239     -0.005686      0.008523
      6.75635     13.00275     11.86234        -0.000681     -0.005655      0.000317
      9.79824      6.74167      6.95255         0.047067      0.064143      0.035524
      2.15377     15.06672      7.12903        -0.081514      0.101460      0.060867
      9.11157      4.96455     11.61669        -0.011718     -0.002507     -0.020268
      7.45496     14.68084      7.46302        -0.002295      0.014873      0.002450
     10.40439      9.14329      2.17360        -0.015428     -0.000713     -0.023692
     12.05050     12.58343     12.18701         0.013325      0.021002      0.004151
      4.48256      7.06618      6.90347        -0.001328      0.005510     -0.023680
      2.77962      4.57012      2.74670         0.008731      0.007419      0.000144
 -----------------------------------------------------------------------------------
    total drift:                                0.111598      0.007300      0.079153
```

Its 60 atoms have −1200.1148 eV, or −20.00191 eV each, and its largest force is 0.144 eV/Å. Those leftover forces are taken off the slab's, and the work that they do is added back to its energy, so that only the face moves the atoms.

The slab's point 1:

```
       N       E                     dE             d eps       ncg     rms          rms(c)
DAV:   1    -0.119535441932E+04   -0.11954E+04   -0.12983E+01  4800   0.206E+01    0.395E+00
DAV:   2    -0.119534845807E+04    0.59612E-02   -0.20854E+00  5145   0.945E+00    0.800E+00
DAV:   3    -0.119536532149E+04   -0.16863E-01   -0.23449E-01  5280   0.255E+00    0.823E+00
DAV:   4    -0.119536860389E+04   -0.32824E-02   -0.44853E-02  5280   0.965E-01    0.820E+00
DAV:   5    -0.119538081275E+04   -0.12209E-01   -0.17866E-02  5010   0.617E-01    0.810E+00
DAV:   6    -0.119540097565E+04   -0.20163E-01   -0.14214E-02  4920   0.699E-01    0.773E+00
DAV:   7    -0.119530361953E+04    0.97356E-01   -0.30803E-01  4935   0.392E+00    0.697E+00
DAV:   8    -0.119515488897E+04    0.14873E+00   -0.36011E-01  4890   0.372E+00    0.984E+00
DAV:   9    -0.119515564963E+04   -0.76065E-03   -0.18837E-01  5010   0.225E+00    0.914E+00
DAV:  10    -0.119516622752E+04   -0.10578E-01   -0.82946E-02  5280   0.184E+00    0.668E+00
DAV:  11    -0.119518355377E+04   -0.17326E-01   -0.12931E-01  5010   0.283E+00    0.103E+00
DAV:  12    -0.119519119344E+04   -0.76397E-02   -0.55362E-02  5265   0.916E-01    0.542E-01
DAV:  13    -0.119519226200E+04   -0.10686E-02   -0.66021E-03  4980   0.463E-01    0.732E-01
DAV:  14    -0.119519234743E+04   -0.85437E-04   -0.55256E-03  5235   0.549E-01    0.160E+00
DAV:  15    -0.119519550121E+04   -0.31538E-02   -0.73457E-03  5160   0.466E-01    0.213E+00
DAV:  16    -0.119519924196E+04   -0.37407E-02   -0.10192E-02  5160   0.611E-01    0.946E-01
DAV:  17    -0.119520025363E+04   -0.10117E-02   -0.31247E-03  5220   0.197E-01    0.530E-01
DAV:  18    -0.119520041409E+04   -0.16046E-03   -0.41538E-04  4260   0.822E-02    0.533E-01
DAV:  19    -0.119520071796E+04   -0.30388E-03   -0.90649E-05  2580   0.539E-02    0.517E-01
DAV:  20    -0.119520248650E+04   -0.17685E-02   -0.15198E-03  3570   0.112E-01    0.539E-01
DAV:  21    -0.119520471673E+04   -0.22302E-02   -0.36364E-03  4815   0.175E-01    0.364E-01
DAV:  22    -0.119520783242E+04   -0.31157E-02   -0.84369E-03  4380   0.215E-01    0.250E-01
DAV:  23    -0.119520935881E+04   -0.15264E-02   -0.63336E-03  4365   0.145E-01    0.181E-01
DAV:  24    -0.119521105311E+04   -0.16943E-02   -0.32549E-03  4080   0.127E-01    0.196E-01
DAV:  25    -0.119521378384E+04   -0.27307E-02   -0.10611E-02  4305   0.252E-01    0.174E-01
DAV:  26    -0.119521571263E+04   -0.19288E-02   -0.13516E-02  4905   0.211E-01    0.153E-01
DAV:  27    -0.119521716416E+04   -0.14515E-02   -0.88203E-03  5070   0.239E-01    0.331E-01
DAV:  28    -0.119521776653E+04   -0.60237E-03   -0.26185E-03  4665   0.122E-01    0.351E-01
DAV:  29    -0.119521830585E+04   -0.53932E-03   -0.21901E-03  3885   0.121E-01    0.318E-01
DAV:  30    -0.119521857940E+04   -0.27355E-03   -0.13355E-03  3540   0.989E-02    0.170E-01
DAV:  31    -0.119521879981E+04   -0.22041E-03   -0.75899E-04  4065   0.792E-02    0.102E-01
DAV:  32    -0.119521894706E+04   -0.14726E-03   -0.55918E-04  3195   0.675E-02    0.601E-02
DAV:  33    -0.119521899673E+04   -0.49666E-04   -0.13311E-04  2475   0.475E-02    0.522E-02
DAV:  34    -0.119521902816E+04   -0.31433E-04   -0.49718E-05  2190   0.384E-02    0.493E-02
DAV:  35    -0.119521913646E+04   -0.10830E-03   -0.35098E-04  3090   0.578E-02    0.381E-02
DAV:  36    -0.119521926543E+04   -0.12897E-03   -0.83594E-04  3120   0.716E-02    0.336E-02
DAV:  37    -0.119521931004E+04   -0.44616E-04   -0.20365E-04  2715   0.456E-02    0.340E-02
DAV:  38    -0.119521935185E+04   -0.41808E-04   -0.18084E-04  2280   0.364E-02    0.346E-02
DAV:  39    -0.119521940500E+04   -0.53152E-04   -0.23959E-04  2775   0.443E-02    0.213E-02
DAV:  40    -0.119521944857E+04   -0.43563E-04   -0.19929E-04  2355   0.370E-02    0.195E-02
DAV:  41    -0.119521946920E+04   -0.20631E-04   -0.47543E-05  2160   0.341E-02    0.193E-02
DAV:  42    -0.119521950362E+04   -0.34419E-04   -0.84255E-05  2355   0.364E-02    0.145E-02
DAV:  43    -0.119521954289E+04   -0.39278E-04   -0.18903E-04  2370   0.345E-02    0.255E-02
DAV:  44    -0.119521955869E+04   -0.15796E-04   -0.31165E-05  2070   0.288E-02
   1 F= -.11952196E+04 E0= -.11952196E+04  d E =-.644153E-88  mag=     2.0000

  FREE ENERGIE OF THE ION-ELECTRON SYSTEM (eV)
  ---------------------------------------------------
  free  energy   TOTEN  =     -1195.21955869 eV

  energy  without entropy=    -1195.21955869  energy(sigma->0) =    -1195.21955869

 dipolmoment           0.000000      0.000000     -0.246462 electrons x Angstroem

 POSITION                                       TOTAL-FORCE (eV/Angst)
 -----------------------------------------------------------------------------------
      5.87920     11.62820     10.24834        -0.026181     -0.007351     -0.145337
      1.47808     11.30621     10.94789        -0.023467      0.061618     -0.108238
      9.55576      9.77682     13.41539        -0.506103     -0.151770     -0.203214
      4.63082      8.73408     14.68191        -0.012564     -0.059328      0.091486
      3.67098      7.67819     18.21269         0.006796     -0.018031     -0.008977
      9.08846      6.62559     19.45222        -0.009701     -0.001030     -0.000097
      1.34510      2.55305      8.02142        -0.077280     -0.118552     -0.222141
      8.44597      5.08828      8.62144        -0.086202     -0.113849      0.014065
      5.63372      9.62590      8.94600         0.050122      0.009308      0.137706
      6.97404      1.00120      8.83659        -0.003424     -0.044836      0.107348
      1.52499      5.84004      9.26841         0.052505      0.050533      0.021497
      4.62058      4.02308      9.55154         0.213928      0.035092      0.053023
      3.40582      0.29246     10.12904        -0.025331     -0.082804      0.126005
      1.50921      9.10924     10.03354         0.051724      0.094174      0.086947
     10.33364      0.85849     10.90390         0.060902     -0.075789      0.074088
      8.68189      9.74977     11.13701        -0.064816      0.022161      0.114604
      6.91200      6.37900     11.60321        -0.042209     -0.047103      0.046746
     10.02426      4.25000     11.99766        -0.068906      0.000619      0.085533
      4.66240      9.23136     12.35906        -0.177873      0.156497      0.186879
      6.37396      0.24333     12.52646         0.021366      0.029225     -0.367884
      3.00970      5.68774     12.62148        -0.011307      0.035811     -0.089213
      2.90627      2.17803     13.45765        -0.067098     -0.003975     -0.049684
     10.19929      7.39109     13.46686         0.149859      0.088431      0.308718
      1.20896     10.79057     13.50060         0.373305     -0.220436     -0.291258
      6.37984      3.50750     13.94793         0.028871     -0.129311     -0.025963
      9.45924      1.55396     14.71553        -0.014135     -0.064442      0.026316
      7.92989     10.18259     15.07531         0.069438      0.026077      0.037660
      6.08339      6.83068     15.08416        -0.027284      0.088815      0.124431
      4.42195     10.97134     15.64550         0.111447     -0.093463     -0.162337
      2.68325      7.65809     15.85258         0.056174      0.116230      0.176244
      1.17197      4.16917     16.20289        -0.125621      0.026347     -0.036171
      4.28095      2.07797     16.82066         0.152562      0.053858     -0.148829
      9.26119      7.13204     17.08009         0.001088     -0.076424      0.339525
      0.52341     10.35770     17.25910        -0.042645     -0.088273     -0.108983
      7.61028      3.57471     17.33048        -0.028308     -0.141707     -0.095870
      7.58460      0.01525     18.19948        -0.065504     -0.061576      0.123373
      4.19306      5.30190     18.22781        -0.012507     -0.020755      0.097681
      5.88486      8.64682     18.36481        -0.002521      0.057173      0.039662
      0.48790      1.48842     18.63379         0.014919      0.046182      0.070270
      3.63353     11.63481     18.99974         0.089774     -0.000693      0.062262
      2.29375      8.28401     20.06779         0.002554     -0.010584     -0.036641
      0.24270      4.85032     19.96267         0.025408     -0.049547      0.011394
      9.15745      8.86735     20.49558        -0.047232      0.011900     -0.003170
      7.32310      5.41114     20.62718        -0.004254      0.028363     -0.113409
      5.90857      1.89091     21.02725        -0.052933     -0.033642     -0.045353
      9.05775      0.24965     21.58072        -0.026684     -0.021931     -0.040995
      3.40938      4.73098     22.36696        -0.022912     -0.153809     -0.084263
      2.18035      0.46858     22.12854         0.057060      0.131316     -0.060630
      3.90526      4.67337     15.24086        -0.021569     -0.154137      0.070818
      6.69629      0.80017     15.41475        -0.242111      0.147861     -0.041923
      8.56698      2.73761     19.95800        -0.062816     -0.027259     -0.021345
      0.88373     11.02727     20.10450         0.012492     -0.013446      0.005947
      9.64761      6.92078     10.58951         0.081733      0.091594     -0.206819
      1.96730      3.08768     10.61178         0.026718      0.027126      0.030021
      4.31284      7.21228     10.35903         0.007586     -0.026977     -0.111025
      7.21711      3.32944     10.63645        -0.042923     -0.013308     -0.184597
      9.11157      4.96455     15.16910         0.030330     -0.025207      0.045231
      1.48401      0.38085     15.73942         0.233014      0.583598      0.345118
      3.16411      2.92022     20.44841         0.033384      0.008042      0.103042
      6.05953     10.87263     20.21914         0.029364      0.123397     -0.149274
 -----------------------------------------------------------------------------------
    total drift:                               -0.010325      0.059380     -0.020684
```

The slab's point 2, which is its lowest:

```
       N       E                     dE             d eps       ncg     rms          rms(c)
DAV:   1    -0.118717090624E+04   -0.11872E+04   -0.14037E+03  3555   0.815E+01    0.768E+00
DAV:   2    -0.119469787409E+04   -0.75270E+01   -0.69304E+01  5085   0.351E+01    0.247E+00
DAV:   3    -0.119522698983E+04   -0.52912E+00   -0.51224E+00  5280   0.117E+01    0.253E+00
DAV:   4    -0.119528157042E+04   -0.54581E-01   -0.77254E-01  5280   0.408E+00    0.220E+00
DAV:   5    -0.119527352996E+04    0.80405E-02   -0.24344E-01  5280   0.195E+00    0.143E+00
DAV:   6    -0.119528003650E+04   -0.65065E-02   -0.16382E-01  5190   0.133E+00    0.485E-01
DAV:   7    -0.119528845395E+04   -0.84174E-02   -0.56689E-02  5280   0.857E-01    0.510E-01
DAV:   8    -0.119528904857E+04   -0.59462E-03   -0.16706E-02  5280   0.463E-01    0.467E-01
DAV:   9    -0.119528961956E+04   -0.57099E-03   -0.72072E-03  5100   0.261E-01    0.357E-01
DAV:  10    -0.119529088447E+04   -0.12649E-02   -0.60997E-03  5055   0.310E-01    0.110E-01
DAV:  11    -0.119529151414E+04   -0.62967E-03   -0.29011E-03  5100   0.197E-01    0.756E-02
DAV:  12    -0.119529174286E+04   -0.22872E-03   -0.11966E-03  5055   0.111E-01    0.482E-02
DAV:  13    -0.119529192994E+04   -0.18708E-03   -0.48728E-04  3375   0.719E-02    0.408E-02
DAV:  14    -0.119529229566E+04   -0.36571E-03   -0.52314E-04  4155   0.710E-02    0.249E-02
DAV:  15    -0.119529254182E+04   -0.24616E-03   -0.33623E-04  3705   0.591E-02    0.263E-02
DAV:  16    -0.119529266044E+04   -0.11862E-03   -0.12754E-04  2970   0.474E-02    0.191E-02
DAV:  17    -0.119529289939E+04   -0.23895E-03   -0.14417E-04  2760   0.457E-02    0.133E-02
DAV:  18    -0.119529306610E+04   -0.16671E-03   -0.19391E-04  2985   0.420E-02    0.130E-02
DAV:  19    -0.119529325080E+04   -0.18470E-03   -0.16445E-04  2985   0.399E-02    0.117E-02
DAV:  20    -0.119529336489E+04   -0.11408E-03   -0.98930E-05  2625   0.358E-02    0.130E-02
DAV:  21    -0.119529347574E+04   -0.11085E-03   -0.11195E-04  2475   0.327E-02    0.136E-02
DAV:  22    -0.119529352038E+04   -0.44641E-04   -0.30989E-05  2355   0.316E-02    0.133E-02
DAV:  23    -0.119529361206E+04   -0.91679E-04   -0.84386E-05  2385   0.316E-02    0.117E-02
DAV:  24    -0.119529375416E+04   -0.14210E-03   -0.33390E-04  2820   0.409E-02    0.117E-02
DAV:  25    -0.119529377405E+04   -0.19888E-04   -0.29032E-05  2190   0.293E-02    0.117E-02
DAV:  26    -0.119529375920E+04    0.14843E-04   -0.82840E-06  1935   0.232E-02
   1 F= -.11952938E+04 E0= -.11952938E+04  d E =-.359843E-19  mag=     2.0000

  FREE ENERGIE OF THE ION-ELECTRON SYSTEM (eV)
  ---------------------------------------------------
  free  energy   TOTEN  =     -1195.29375920 eV

  energy  without entropy=    -1195.29375920  energy(sigma->0) =    -1195.29375920

 dipolmoment           0.000000      0.000000     -0.133548 electrons x Angstroem

 POSITION                                       TOTAL-FORCE (eV/Angst)
 -----------------------------------------------------------------------------------
      5.88086     11.58456     10.25312         0.023345      0.006460      0.015741
      1.43057     11.30588     10.92515        -0.000081     -0.004394      0.054507
      9.55576      9.77682     13.41539        -0.459623     -0.183324     -0.098749
      4.63082      8.73408     14.68191        -0.020162     -0.061531      0.111821
      3.69138      7.67892     18.20485         0.007720     -0.008024      0.007416
      9.10069      6.62295     19.45037        -0.013781     -0.008576      0.001085
      1.39121      2.44697      7.97896        -0.023330     -0.031283     -0.011205
      8.45124      5.01384      8.59028         0.019005      0.011040      0.002979
      5.69879      9.56753      8.99232        -0.005898     -0.015285     -0.019437
      7.01501      0.91889      8.85441         0.002173     -0.001522     -0.031969
      1.56440      5.82578      9.25092         0.040454     -0.002308     -0.036820
      4.69607      4.00660      9.57838         0.030961     -0.009462     -0.002817
      3.41771      0.26394     10.25495         0.035942     -0.072599     -0.018652
      1.50339      9.11133     10.04866         0.029495      0.003497      0.004035
     10.34685      0.89014     10.96969        -0.026306     -0.022923     -0.001086
      8.64971      9.73874     11.16771        -0.011606      0.009801     -0.025510
      6.95669      6.34930     11.59730        -0.061888     -0.031633      0.017091
     10.05077      4.27798     11.97245         0.005926     -0.043779      0.041871
      4.66240      9.23136     12.35906        -0.180620      0.069931      0.153136
      6.37396      0.24333     12.52646         0.044253      0.031634     -0.363699
      3.00970      5.68774     12.62148         0.010711      0.034106     -0.127668
      2.90627      2.17803     13.45765        -0.080115      0.048894     -0.071409
     10.19929      7.39109     13.46686         0.122919      0.074868      0.119141
      1.20896     10.79057     13.50060         0.356864     -0.227576     -0.284512
      6.37984      3.50750     13.94793         0.030818     -0.136824     -0.045342
      9.45924      1.55396     14.71553        -0.013351     -0.054753      0.026274
      7.92989     10.18259     15.07531         0.057836      0.031907      0.048871
      6.08339      6.83068     15.08416        -0.028258      0.088438      0.123665
      4.42195     10.97134     15.64550         0.099226     -0.080792     -0.133161
      2.68325      7.65809     15.85258         0.079017      0.106237      0.154262
      1.17197      4.16917     16.20289        -0.125102      0.021528     -0.026091
      4.28095      2.07797     16.82066         0.155177      0.029545     -0.153514
      9.26119      7.13204     17.08009         0.022489     -0.098420      0.304293
      0.52341     10.35770     17.25910        -0.038719     -0.058367     -0.109264
      7.61028      3.57471     17.33048        -0.045865     -0.165069     -0.174537
      7.67684     12.19788     18.17881         0.010425      0.026746     -0.040437
      4.17027      5.29532     18.25920         0.014287      0.038598     -0.062569
      5.87431      8.68090     18.40689        -0.004325     -0.021098     -0.066836
      0.47735      1.49515     18.64825        -0.026192     -0.023103     -0.033936
      3.64326     11.62827     19.04351        -0.022518      0.006417     -0.018683
      2.23863      8.26608     20.01470        -0.006480     -0.009058     -0.003047
      0.23232      4.82108     20.00825        -0.038484      0.032397      0.003210
      9.12651      8.87320     20.47709         0.019299     -0.009554     -0.006452
      7.28424      5.40891     20.53132        -0.006873      0.001554     -0.010747
      5.85429      1.85713     20.91367         0.069751      0.021602      0.032829
      8.98982      0.19187     21.54479         0.021951      0.012772      0.001260
      3.40435      4.53693     22.39515        -0.005266      0.011899     -0.011174
      2.09692      0.64823     22.06292        -0.027359     -0.051903      0.021899
      3.90526      4.67337     15.24086        -0.004888     -0.146866      0.149234
      6.69629      0.80017     15.41475        -0.253406      0.156004     -0.065034
      8.53939      2.72282     19.94683         0.005363      0.007266      0.010148
      0.89109     11.02243     20.09794        -0.025240      0.002212     -0.001183
      9.66600      6.92128     10.53115         0.029426      0.042338      0.075150
      2.00702      3.06618     10.57392        -0.072222      0.081862      0.059187
      4.37198      7.16722     10.37227         0.014146      0.003545      0.005303
      7.28224      3.26182     10.59319         0.009340     -0.010607      0.028071
      9.11157      4.96455     15.16910         0.036305      0.005739      0.036687
      1.48401      0.38085     15.73942         0.229435      0.575515      0.340327
      3.10671      2.89706     20.34964         0.000922      0.031436      0.048576
      6.12719     10.96414     20.21757        -0.007026     -0.035156      0.057472
 -----------------------------------------------------------------------------------
    total drift:                               -0.003958      0.060529      0.027086

 magnetization (x)

# of ion       s       p       d       f       tot
--------------------------------------------------
    1       -0.000  -0.000  -0.000   0.000  -0.000
    2        0.000  -0.000  -0.000   0.000  -0.000
    3        0.000  -0.000  -0.000   0.000  -0.000
    4       -0.000  -0.000  -0.000   0.000  -0.000
    5       -0.000  -0.000  -0.000   0.000  -0.000
    6       -0.000  -0.000  -0.000   0.000  -0.000
    7       -0.000  -0.010   0.000   0.000  -0.010
    8       -0.000  -0.005   0.000   0.000  -0.005
    9       -0.000  -0.000  -0.000   0.000  -0.000
   10       -0.000  -0.000  -0.000   0.000  -0.000
   11       -0.000  -0.008   0.000   0.000  -0.008
   12       -0.000  -0.003   0.000   0.000  -0.003
   13       -0.000  -0.001   0.000   0.000  -0.001
   14       -0.000  -0.002   0.000   0.000  -0.002
   15       -0.000  -0.002   0.000   0.000  -0.002
   16       -0.000  -0.003   0.000   0.000  -0.003
   17       -0.000  -0.003   0.000   0.000  -0.003
   18       -0.000  -0.006   0.000   0.000  -0.006
   19       -0.000  -0.000  -0.000   0.000  -0.000
   20       -0.000  -0.000  -0.000   0.000  -0.000
   21        0.000  -0.001   0.000   0.000  -0.001
   22       -0.000  -0.003   0.000   0.000  -0.003
   23       -0.000  -0.003   0.000   0.000  -0.003
   24       -0.000  -0.000   0.000   0.000  -0.000
   25       -0.000  -0.000  -0.000   0.000  -0.000
   26       -0.000  -0.000  -0.000   0.000  -0.000
   27       -0.000  -0.000   0.000   0.000  -0.000
   28       -0.000  -0.000  -0.000   0.000  -0.000
   29       -0.000  -0.000  -0.000   0.000  -0.000
   30       -0.000  -0.000  -0.000   0.000  -0.000
   31       -0.000  -0.000  -0.000   0.000  -0.000
   32       -0.000  -0.000  -0.000   0.000  -0.000
   33       -0.000  -0.000  -0.000   0.000  -0.000
   34       -0.000  -0.000  -0.000   0.000  -0.000
   35       -0.000  -0.000  -0.000   0.000  -0.000
   36       -0.000  -0.000  -0.000   0.000  -0.000
   37       -0.000  -0.000   0.000   0.000  -0.000
   38       -0.000  -0.000  -0.000   0.000  -0.000
   39       -0.000  -0.000  -0.000   0.000  -0.000
   40       -0.000  -0.000   0.000   0.000  -0.000
   41       -0.000  -0.000  -0.000   0.000  -0.000
   42        0.000  -0.000   0.000   0.000  -0.000
   43       -0.000  -0.000  -0.000   0.000  -0.000
   44       -0.000  -0.000  -0.000   0.000  -0.000
   45       -0.000  -0.000  -0.000   0.000  -0.000
   46       -0.000   0.000  -0.000   0.000   0.000
   47       -0.000  -0.000  -0.000   0.000  -0.000
   48       -0.000  -0.000  -0.000   0.000  -0.000
   49        0.000  -0.000  -0.000   0.000  -0.000
   50       -0.000  -0.000  -0.000  -0.000  -0.000
   51       -0.000  -0.000   0.000  -0.000  -0.000
   52        0.000  -0.000   0.000  -0.000   0.000
   53        0.017  -0.094   0.010   0.986   0.919
   54        0.016  -0.095   0.009   0.987   0.918
   55       -0.000  -0.000  -0.000  -0.000  -0.000
   56       -0.000  -0.000  -0.000  -0.000  -0.000
   57       -0.000   0.000  -0.000  -0.000  -0.000
   58       -0.000  -0.000  -0.000  -0.000  -0.000
   59       -0.000  -0.000  -0.000  -0.000  -0.000
   60       -0.000  -0.000  -0.000  -0.000  -0.000
--------------------------------------------------
tot          0.030  -0.240   0.020   1.974   1.784
```

The whole job in r²SCAN+rVV10+U, with the crystal's run, took 73 minutes on a machine with 60 CPU cores. For each point the relaxation's driver returned the following. Its force is the largest on a free atom, after the crystal's are taken off.

| Point | Energy (eV) | Work added back (eV) | Largest force (eV/Å) | Surface energy (J/m²) | Expected further fall (J/m²) | Electronic cycles |
| --- | --- | --- | --- | --- | --- | --- |
| 1 | −1195.2196 | 0.0024 | 0.242 | 0.3060 | 0.0069 | 44 |
| 2 | −1195.2938 | −0.0099 | 0.075 | 0.3006 | 0.0008 | 26 |

At the lowest point, γ = (E_slab + W − N e_crystal)/2A = (−1195.2938 + (−0.0099) − 60 × (−20.00191))/(2 × 128.21) = 0.01876 eV/Å², or 0.301 J/m². PET-OMat gave 0.276. The largest force on a held atom is 0.71 eV/Å. The relaxation ends here, since a further step is expected to gain under 0.004 J/m².

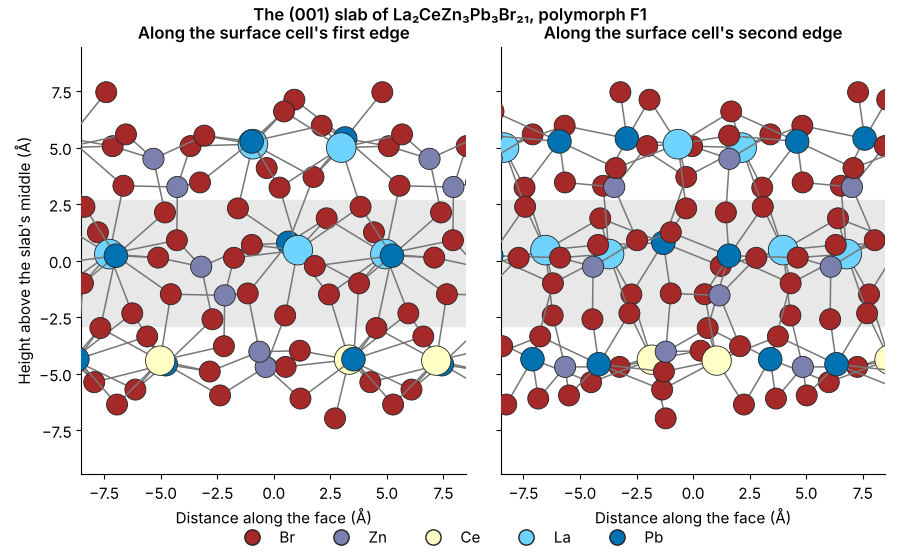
The (001) slab at its lowest point in DFT, seen edge on from two directions, with vacuum above and below. The grey band spans the atoms that were held where the crystal has them.

To test the thickness, the same cut is relaxed in PET-OMat with more repeats and a deeper skin of free atoms, in the cut's own symmetry. It returned:

| Atoms | Thickness (Å) | Energy (eV) | Crystal's energy per atom (eV) | γ (J/m²) |
| --- | --- | --- | --- | --- |
| 60 | 14.26 | −217.6454 | −3.700967 | 0.2757 |
| 120 | 28.45 | −439.9952 | −3.700967 | 0.2575 |
| 180 | 42.64 | −662.0981 | −3.700967 | 0.2547 |

To test the mesh, the first point is run again on 3×2×1, with the crystal on 3×2×2. The crystal's energy and then the slab's:

```
  FREE ENERGIE OF THE ION-ELECTRON SYSTEM (eV)
  ---------------------------------------------------
  free  energy   TOTEN  =     -1200.15719884 eV

  energy  without entropy=    -1200.15719884  energy(sigma->0) =    -1200.15719884

  FREE ENERGIE OF THE ION-ELECTRON SYSTEM (eV)
  ---------------------------------------------------
  free  energy   TOTEN  =     -1195.19983698 eV

  energy  without entropy=    -1195.19983698  energy(sigma->0) =    -1195.19983698
```

With −0.0181 eV of work added back, they give 0.3086 J/m² against 0.3060, a change of +0.0026.

Once relaxed it has Br outermost. The atom that moved most is Zn 1, by 1.83 Å. The atoms are numbered in the order of VASP's output. In the table x and y lie in the face and z is the height above the slab's middle, all in Å. The move is from the atom's place in the crystal, and a positive outward move is away from the middle. Neighbours are counted out to the bonds' cutoffs.

| Atom | x | y | z | Move | Outward | Neighbours in the crystal, as cut and relaxed |
| --- | --- | --- | --- | --- | --- | --- |
| Zn 1 | 5.881 | 11.585 | −4.698 | 1.834 | −1.556 | 4, 3, 4 |
| Zn 2 | 11.937 | 11.306 | −4.026 | 1.784 | −0.975 | 4, 3, 4 |
| Zn 3 | 9.556 | 9.777 | −1.535 | held |  | 4, 4, 4 |
| Zn 4 | 4.631 | 8.734 | −0.269 | held |  | 4, 4, 4 |
| Zn 5 | 3.691 | 7.679 | 3.254 | 0.063 | +0.048 | 4, 4, 4 |
| Zn 6 | 9.101 | 6.623 | 4.499 | 0.134 | +0.047 | 4, 4, 4 |
| Br 7 | 1.391 | 2.447 | −6.972 | 0.414 | −0.159 | 2, 1, 1 |
| Br 8 | 8.451 | 5.014 | −6.361 | 0.859 | +0.160 | 3, 2, 2 |
| Br 9 | 5.699 | 9.568 | −5.959 | 0.262 | −0.231 | 3, 2, 2 |
| Br 10 | 7.015 | 0.919 | −6.096 | 0.247 | −0.082 | 2, 2, 2 |
| Br 11 | 1.564 | 5.826 | −5.700 | 0.311 | −0.001 | 4, 3, 3 |
| Br 12 | 4.696 | 4.007 | −5.373 | 0.591 | +0.438 | 3, 3, 3 |
| Br 13 | 3.418 | 0.264 | −4.696 | 0.269 | +0.090 | 2, 2, 3 |
| Br 14 | 1.503 | 9.111 | −4.902 | 0.375 | +0.306 | 3, 3, 3 |
| Br 15 | 10.347 | 0.890 | −3.981 | 0.104 | −0.061 | 3, 3, 2 |
| Br 16 | 8.650 | 9.739 | −3.783 | 0.087 | −0.055 | 3, 3, 2 |
| Br 17 | 6.957 | 6.349 | −3.354 | 0.212 | −0.150 | 2, 2, 3 |
| Br 18 | 10.051 | 4.278 | −2.978 | 0.213 | +0.107 | 4, 4, 4 |
| Br 19 | 4.662 | 9.231 | −2.592 | held |  | 2, 2, 2 |
| Br 20 | 6.374 | 0.243 | −2.424 | held |  | 2, 2, 2 |
| Br 21 | 3.010 | 5.688 | −2.329 | held |  | 3, 3, 3 |
| Br 22 | 2.906 | 2.178 | −1.493 | held |  | 3, 3, 3 |
| Br 23 | 10.199 | 7.391 | −1.484 | held |  | 3, 3, 3 |
| Br 24 | 1.209 | 10.791 | −1.450 | held |  | 2, 2, 3 |
| Br 25 | 6.380 | 3.507 | −1.003 | held |  | 4, 4, 4 |
| Br 26 | 9.459 | 1.554 | −0.235 | held |  | 3, 3, 3 |
| Br 27 | 7.930 | 10.183 | 0.124 | held |  | 2, 2, 2 |
| Br 28 | 6.083 | 6.831 | 0.133 | held |  | 3, 3, 3 |
| Br 29 | 4.422 | 10.971 | 0.695 | held |  | 3, 3, 3 |
| Br 30 | 2.683 | 7.658 | 0.902 | held |  | 3, 3, 3 |
| Br 31 | 1.172 | 4.169 | 1.252 | held |  | 2, 2, 2 |
| Br 32 | 4.281 | 2.078 | 1.870 | held |  | 4, 4, 3 |
| Br 33 | 9.261 | 7.132 | 2.129 | held |  | 2, 2, 2 |
| Br 34 | 0.523 | 10.358 | 2.308 | held |  | 2, 2, 2 |
| Br 35 | 7.610 | 3.575 | 2.380 | held |  | 3, 3, 3 |
| Br 36 | 7.617 | −0.005 | 3.228 | 0.132 | −0.036 | 3, 3, 3 |
| Br 37 | 4.170 | 5.295 | 3.308 | 0.137 | +0.036 | 3, 3, 3 |
| Br 38 | 5.874 | 8.681 | 3.456 | 0.173 | +0.158 | 2, 2, 2 |
| Br 39 | 0.477 | 1.495 | 3.697 | 0.089 | −0.043 | 4, 4, 4 |
| Br 40 | 3.643 | 11.628 | 4.093 | 0.413 | −0.410 | 3, 3, 2 |
| Br 41 | 2.239 | 8.266 | 5.064 | 0.344 | +0.203 | 2, 2, 2 |
| Br 42 | 0.232 | 4.821 | 5.057 | 0.220 | +0.194 | 3, 3, 3 |
| Br 43 | 9.127 | 8.873 | 5.526 | 0.153 | +0.106 | 3, 3, 3 |
| Br 44 | 7.284 | 5.409 | 5.580 | 0.167 | −0.049 | 3, 2, 2 |
| Br 45 | 5.854 | 1.857 | 5.963 | 0.237 | −0.028 | 2, 2, 3 |
| Br 46 | 9.050 | 12.394 | 6.594 | 0.227 | −0.024 | 4, 3, 3 |
| Br 47 | 3.404 | 4.537 | 7.444 | 0.772 | +0.576 | 2, 1, 1 |
| Br 48 | 2.097 | 0.648 | 7.112 | 0.915 | −0.019 | 3, 2, 2 |
| La 49 | 3.905 | 4.673 | 0.290 | held |  | 8, 8, 8 |
| La 50 | 6.696 | 0.800 | 0.464 | held |  | 8, 8, 8 |
| La 51 | 8.539 | 2.723 | 4.996 | 0.152 | −0.026 | 8, 7, 7 |
| La 52 | 0.891 | 11.022 | 5.147 | 0.131 | −0.051 | 8, 7, 7 |
| Ce 53 | 9.666 | 6.921 | −4.420 | 0.225 | −0.026 | 8, 7, 7 |
| Ce 54 | 2.007 | 3.066 | −4.377 | 0.245 | +0.108 | 8, 8, 8 |
| Pb 55 | 4.372 | 7.167 | −4.579 | 0.172 | +0.084 | 8, 7, 7 |
| Pb 56 | 7.282 | 3.262 | −4.358 | 0.897 | +0.422 | 7, 7, 6 |
| Pb 57 | 9.112 | 4.965 | 0.218 | held |  | 8, 8, 8 |
| Pb 58 | 1.484 | 0.381 | 0.789 | held |  | 7, 7, 7 |
| Pb 59 | 3.107 | 2.897 | 5.399 | 0.443 | +0.432 | 8, 8, 6 |
| Pb 60 | 6.127 | 10.964 | 5.267 | 0.530 | −0.273 | 7, 5, 6 |

These are the cut slab's bonds that have an atom within 2 Å of the outermost ones, with the same pairs of atoms after relaxing.

| Bond | Count | Mean and range as cut (Å) | Relaxed (Å) |
| --- | --- | --- | --- |
| La–Br | 6 | 3.162 (2.94 to 3.51) | 3.038 (2.97 to 3.15) |
| Pb–Br | 11 | 3.141 (2.88 to 3.48) | 3.107 (2.64 to 3.67) |
| Ce–Br | 5 | 3.027 (2.92 to 3.20) | 2.953 (2.74 to 3.09) |
| Zn–Br | 4 | 2.454 (2.38 to 2.51) | 2.423 (2.39 to 2.47) |

No surface stress is taken from this slab, since a held atom is under more than 0.5 eV/Å or has lost a neighbour.

By Tersoff and Hamann's rule, an STM's current follows the density of the states between the Fermi level and the bias, at the tip. The tip is set to follow the density that those states have on average 2.5 Å above the outermost atom, or 8 times their largest near 5 Å if that is more. From VASP's partial densities the program returned:

| States | Window on the slab's zero (eV) | Levels in it | Density followed (e/Å³) | Lowest and highest tip (Å) | Corrugation (Å) |
| --- | --- | --- | --- | --- | --- |
| filled | −3.47 to −2.96 | 20 | 7.04e−05 | −1.83 and 3.41 | at least 5.24 |
| empty | −0.12 to 0.39 | 125 | 1.03e−05 | 0.77 and 3.27 | 2.50 |

The tip is kept between −2.0 and 5 Å. An image that rests on few levels depends on the k-mesh. A crystal with a gap would have to be doped, or be a thin film on a conductor, to be imaged.

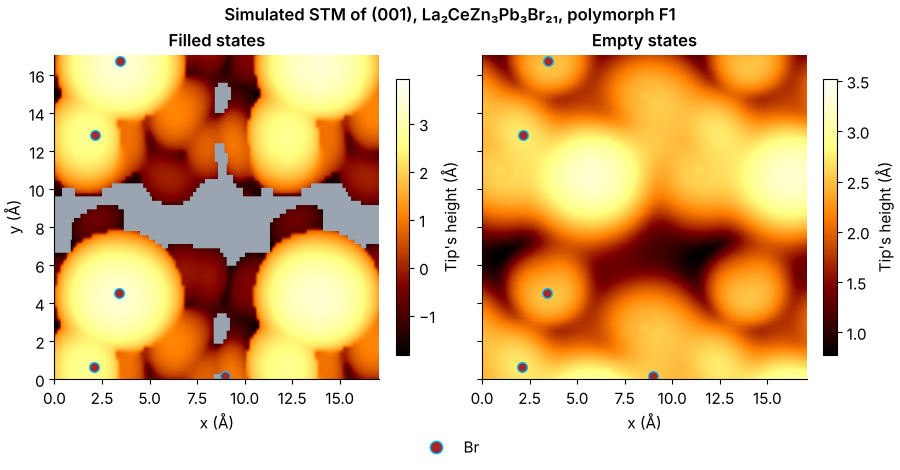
The (001) slab's upper side in a simulated constant-current STM, from its filled and empty states within 0.5 eV of the gap. Heights are from the outermost atom, and the atoms within 1.2 Å of that are marked up to x = 9 Å. In the grey areas the tip came within 1.5 Å of an atom, or within 0.15 Å of its lowest allowed height, before it reached that current, and gaps of under about 1 Å between such areas are grey too.

#### The (010) face

The slab has 60 atoms in 1 repeat of the crystal, and as cut is 11.9 Å thick between its outermost atoms, with 15.6 Å of vacuum. Its surface cell is 10.506 by 15.747 Å at 102.3°, with an area of 161.63 Å², and its k-mesh is 2×1×1. The cut breaks 1 La–Br bond, 3 Zn–Br bonds, 5 Pb–Br bonds and 2 Ce–Br bonds in each surface cell. For speed the projectors are applied in real space, here and in the crystal's run. Its two sides differ, so a dipole correction is applied, and the energy is the mean of the two. The 26 atoms nearest the middle are held.

The crystal itself is calculated first, in a cell with the same surface vectors and a 2×1×2 mesh, so that errors of the mesh cancel. VASP printed:

```
  FREE ENERGIE OF THE ION-ELECTRON SYSTEM (eV)
  ---------------------------------------------------
  free  energy   TOTEN  =     -1200.16634903 eV

  energy  without entropy=    -1200.16634903  energy(sigma->0) =    -1200.16634903

 POSITION                                       TOTAL-FORCE (eV/Angst)
 -----------------------------------------------------------------------------------
      7.49831      0.78531      4.91258         0.014243     -0.006813      0.009499
      2.56103      0.04147      3.46007        -0.000989     -0.012078      0.008320
     -1.76798     12.60965      1.16289         0.011601      0.006190      0.004938
      3.86202      7.15143     10.95776         0.012965     -0.000602      0.021516
      2.89252      4.35627      8.66126         0.022247     -0.013854     -0.004284
      8.47402      3.59059      7.21035        -0.003987      0.021623      0.006977
      7.45460     -1.94315      8.07292         0.010943     -0.006357      0.011081
      5.60041     12.39069      3.95821        -0.008397      0.129329      0.013486
      5.86490     -0.89346      4.63864        -0.015887     -0.004654      0.000203
      2.15771     10.79201      5.36898         0.003006      0.010138     -0.013748
      9.65559      0.30892      5.81265         0.012922      0.022439      0.006546
      8.14409      1.64457      2.68761        -0.013804      0.006772     -0.004979
      6.31163     11.05996      9.90861         0.021861     -0.001545     -0.004094
      0.61762     -0.62849      2.01280         0.014028      0.009319      0.004073
      4.38085     -1.99377     10.16890         0.000660     -0.008117      0.011503
      3.53529      7.75449      4.00335        -0.028207     -0.029243     -0.058818
      3.83984     13.81469      1.05479        -0.011103      0.000890     -0.000443
      3.60501     10.11217      1.40326        -0.024229      0.010755     -0.048776
      2.59794      1.99697      4.80656        -0.010842     -0.004092     -0.001520
      0.94703      3.13957      1.42843        -0.006686     -0.002795     -0.005073
     -1.83376      9.86360      4.30652         0.120843      0.020050      0.032461
     -0.28929      8.85735      0.21035         0.008160      0.001554     -0.018760
      7.09599     10.93602      0.89443         0.022711      0.027147     -0.060115
      6.74946      7.25134      1.63545         0.019730     -0.084615     -0.072797
      0.38809     12.14835      2.07102         0.001934      0.004258      0.001808
     -1.06308      8.75918     10.19690        -0.025320     -0.008378     -0.008830
      0.41924      7.52627      6.18453        -0.122052     -0.037322     -0.060066
      1.91960      6.49655      9.51143         0.001980     -0.007598      0.006023
      5.60330      9.81760      6.40145         0.066562      0.043221      0.012386
      8.12414      4.18777      0.24462         0.000413      0.003925      0.012234
      8.50560      5.54129      8.56596        -0.022171     -0.001309      0.003521
      8.26514      1.83787      8.90204         0.012823      0.000937     -0.000523
      4.01340      0.39895      1.54447         0.007039     -0.004140      0.006553
      2.25797     10.23810      8.91814        -0.043022      0.070589      0.090026
      2.79599      6.33198      0.57408        -0.005763     -0.004722      0.002811
      4.36660      0.58635      7.71294         0.005441      0.000337     -0.019970
      1.26664      2.66840      8.39462        -0.021904     -0.002300      0.002186
      0.91673     -1.03790      9.11685         0.000473     -0.006560     -0.006630
      5.05215      3.88623      9.56348        -0.001352      0.023326     -0.001747
      3.53605      5.22997      6.44067        -0.010918     -0.041549     -0.000654
      5.01516      3.95018      2.41218         0.009416     -0.012524     -0.005569
      6.52645      2.92617      5.76578         0.022096      0.003287      0.003888
     -0.28340      6.28575      2.67251        -0.010648     -0.003603     -0.006388
     -1.07765     11.28646      7.74256        -0.012094      0.001946     -0.000808
     -0.57985      3.95448      5.29925        -0.007145      0.002845      0.013088
      2.35299     -1.71489      5.15052        -0.009754      0.004116     -0.013218
      5.30213      7.51843      9.03389         0.022172     -0.002146      0.023078
      6.85290      6.66749      5.19584        -0.008983     -0.011568      0.006818
      1.89836     -3.62475     10.74535         0.000020     -0.003706      0.000387
      4.68911     -2.29298      7.10701         0.001308      0.011011      0.003402
      7.74845      4.64292      3.24873         0.001007     -0.006991     -0.009926
      0.09310      1.26636     10.86501         0.003438      0.001810     -0.004342
      3.13500      8.21292      6.98527         0.056506     -0.059014      0.027311
      5.93691      9.54733      3.34031        -0.075832     -0.086552      0.076605
      2.44832      4.59668      3.54504        -0.008438      0.009118      0.004460
      0.73166      9.38824      2.85539        -0.011537     -0.002426     -0.000517
      7.10280     -3.69041     11.04589        -0.005316      0.018467      0.007004
      5.38725      1.12878     10.35285         0.006728     -0.004832      0.002424
     -2.18069      8.13289      7.30357         0.012979      0.015528      0.006635
      9.98446     -2.45327      6.60610        -0.001873      0.001077     -0.010656
 -----------------------------------------------------------------------------------
    total drift:                                0.098053     -0.015199      0.045477
```

Its 60 atoms have −1200.1663 eV, or −20.00277 eV each, and its largest force is 0.141 eV/Å. Those leftover forces are taken off the slab's, and the work that they do is added back to its energy, so that only the face moves the atoms.

The slab's point 1:

```
       N       E                     dE             d eps       ncg     rms          rms(c)
DAV:   1    -0.119399101123E+04   -0.11940E+04   -0.12254E-04  2670   0.571E-02    0.113E-01
DAV:   2    -0.119399138618E+04   -0.37495E-03   -0.60426E-04  2610   0.521E-02    0.823E-02
DAV:   3    -0.119399184576E+04   -0.45959E-03   -0.21070E-03  3390   0.565E-02    0.785E-02
DAV:   4    -0.119399197549E+04   -0.12973E-03   -0.19756E-04  2580   0.324E-02    0.754E-02
DAV:   5    -0.119399214500E+04   -0.16951E-03   -0.20487E-04  2475   0.306E-02    0.731E-02
DAV:   6    -0.119399290111E+04   -0.75611E-03   -0.40681E-03  3480   0.863E-02    0.609E-02
DAV:   7    -0.119399330819E+04   -0.40708E-03   -0.24084E-03  3210   0.706E-02    0.619E-02
DAV:   8    -0.119399392407E+04   -0.61588E-03   -0.46490E-03  3270   0.859E-02    0.386E-02
DAV:   9    -0.119399405508E+04   -0.13101E-03   -0.13615E-03  3240   0.689E-02    0.562E-02
DAV:  10    -0.119399447482E+04   -0.41973E-03   -0.27295E-03  3165   0.707E-02    0.349E-02
DAV:  11    -0.119399504083E+04   -0.56601E-03   -0.66549E-03  3600   0.784E-02    0.485E-02
DAV:  12    -0.119399526312E+04   -0.22229E-03   -0.10282E-03  3375   0.486E-02    0.454E-02
DAV:  13    -0.119399525981E+04    0.33031E-05   -0.35369E-05  2160   0.274E-02
   1 F= -.11939953E+04 E0= -.11939953E+04  d E =-.354291E-19  mag=    -2.0000

  FREE ENERGIE OF THE ION-ELECTRON SYSTEM (eV)
  ---------------------------------------------------
  free  energy   TOTEN  =     -1193.99525981 eV

  energy  without entropy=    -1193.99525981  energy(sigma->0) =    -1193.99525981

 dipolmoment           0.000000      0.000000      0.681685 electrons x Angstroem

 POSITION                                       TOTAL-FORCE (eV/Angst)
 -----------------------------------------------------------------------------------
      6.97595      0.57871      9.26627        -0.021578      0.029832     -0.051920
      7.10161      3.77470     11.08225         0.085116     -0.028826      0.004012
      2.89252      4.35627     11.84262        -0.476154      0.273541     -0.546571
      3.86202      7.15143     14.13912         0.051201     -0.003948      0.448558
     -1.70793      7.89796     15.60049        -0.120170     -0.225058      0.285381
     -1.09852     11.52960     17.46186         0.028198      0.023935      0.174119
      2.74852     14.26697      7.78117        -0.024892      0.017924      0.096906
     -0.95143     13.99261      8.59428        -0.077589     -0.096142      0.111624
      2.31850     10.57907      8.50344         0.007544      0.025255     -0.025611
      6.78670      3.06786      8.83270        -0.061220     -0.013554      0.134338
      9.41466      0.41241      8.87253        -0.012099     -0.069306      0.076508
      0.17712      7.63465      9.46317        -0.024857      0.015438      0.004097
      5.62412      8.70491      8.88154         0.033503      0.026571     -0.068469
      3.43276      5.23455      9.59226         0.014307     -0.016016      0.019012
      4.79187      0.59871     10.65347         0.072307     -0.061251     -0.109775
     -1.13283     11.21834     10.90199        -0.005010      0.028112     -0.037672
      4.13833     13.42122     11.21347         0.013662      0.025139     -0.033810
      1.26664      2.66840     11.57598         0.163802     -0.055072     -0.030983
      8.50560      5.54129     11.74732        -0.083074     -0.039892     -0.191841
      8.26514      1.83787     12.08340        -0.382010     -0.000235      0.008338
      2.25797     10.23810     12.09950        -0.138281     -0.079451     -0.113395
      5.30213      7.51843     12.21525        -0.093009      0.042069      0.024670
     -2.44492     14.34645     12.29820         0.008799     -0.116182     -0.257439
      1.91960      6.49655     12.69279        -0.019506     -0.059551      0.117845
      5.05215      3.88623     12.74484         0.522603      0.212098     -0.129706
      6.31163     11.05996     13.08997         0.238936     -0.047562     -0.159267
      1.01921     13.39058     13.35026        -0.106934      0.132565     -0.383259
     -1.06308      8.75918     13.37826         0.055998      0.003042      0.085102
     -0.22923      4.14566     14.64794         0.004830      0.074111     -0.199066
      4.82255     14.86044     14.68222         0.072385     -0.154822     -0.268575
      2.85605      1.62029     15.01168        -0.032384     -0.004308     -0.202705
      7.15605      6.22433     15.33203        -0.004051      0.238829      0.145311
      3.89990      9.10301     15.49239        -0.034281     -0.058217      0.003055
      3.66506      5.40048     15.84086        -0.031849     -0.025255     -0.276940
     -2.35456     13.81223     15.86603         0.144374     -0.241161      0.176284
      0.71180     11.07161     15.98207        -0.218337      0.107020     -0.068545
      6.86474      2.47364     15.79171         0.047345     -0.259338     -0.334407
      7.71967     10.06842     16.51176         0.062421      0.057992     -0.062291
      0.35224      7.57115     16.74384        -0.059406      0.007358     -0.094854
      1.47422     14.70690     17.09487        -0.020277     -0.014811     -0.013195
     -0.24096      1.60315     17.05449         0.026970     -0.008565     -0.037112
      4.39833     12.32312     17.18395        -0.001400      0.010557     -0.178259
      5.08616      6.41820     19.37897        -0.157978      0.350639      0.242496
      3.23072      2.95657     18.55238        -0.148344     -0.147751     -0.009569
      8.69021      4.98778     18.62053         0.320284      0.034624     -0.015399
     -0.93520     12.56899     19.49335        -0.008453     -0.025687     -0.207755
      6.67698      2.00604     19.45132         0.074407     -0.253519      0.031764
      6.34205     14.66362     19.68329         0.046182      0.030266     -0.174604
      1.43389     12.84040     10.15954        -0.021147      0.068300     -0.001274
     -1.46329     11.75960     13.92671         0.024644     -0.141083     -0.088023
      0.09310      1.26636     14.04637        -0.127373      0.347091      0.351437
      4.38420     15.25099     17.67924        -0.007470      0.096509      0.208100
      3.04614      8.14784     10.17690         0.014518     -0.018133     -0.035231
      5.93967      4.38854     17.82489        -0.118956      0.033353      0.027086
      7.00444     13.26882      9.76555         0.101436      0.146665      0.059672
      8.08995      8.21334     10.69873         0.066413     -0.016917      0.086489
      5.38725      1.12878     13.53421         0.231155     -0.582775      0.566350
      3.74115     11.69394     14.22725         0.174795      0.320207      0.716354
      0.73124      4.70796     17.25221        -0.083740      0.000827      0.146427
      2.25047      0.10362     18.20620         0.013694      0.084519      0.056188
 -----------------------------------------------------------------------------------
    total drift:                               -0.046243     -0.029146      0.008202

 magnetization (x)

# of ion       s       p       d       f       tot
--------------------------------------------------
    1        0.000   0.000   0.000   0.000   0.000
    2       -0.000  -0.000   0.000   0.000  -0.000
    3       -0.000  -0.000   0.000   0.000  -0.000
    4       -0.000   0.000   0.000   0.000  -0.000
    5       -0.000   0.000   0.000   0.000   0.000
    6       -0.000   0.000   0.000   0.000  -0.000
    7        0.000   0.000   0.000   0.000   0.000
    8        0.000   0.000   0.000   0.000   0.000
    9        0.000   0.003  -0.000   0.000   0.003
   10        0.000   0.000   0.000   0.000   0.000
   11        0.000   0.000   0.000   0.000   0.000
   12        0.000   0.004  -0.000   0.000   0.004
   13        0.000   0.004  -0.000   0.000   0.004
   14        0.000   0.004  -0.000   0.000   0.004
   15        0.000   0.000   0.000   0.000   0.000
   16        0.000   0.000   0.000   0.000   0.000
   17        0.000   0.000   0.000   0.000   0.000
   18       -0.000  -0.000  -0.000   0.000  -0.000
   19        0.000   0.000   0.000   0.000   0.000
   20        0.000   0.000   0.000   0.000   0.000
   21        0.000   0.004  -0.000   0.000   0.004
   22        0.000   0.003  -0.000   0.000   0.003
   23        0.000   0.000  -0.000   0.000   0.000
   24        0.000   0.002  -0.000   0.000   0.002
   25       -0.000   0.000  -0.000   0.000   0.000
   26        0.000   0.000   0.000   0.000   0.000
   27        0.000   0.000   0.000   0.000   0.000
   28        0.000   0.000   0.000   0.000   0.000
   29        0.000   0.000   0.000   0.000   0.000
   30        0.000   0.000   0.000   0.000   0.000
   31       -0.000   0.000  -0.000   0.000   0.000
   32        0.000   0.002  -0.000   0.000   0.002
   33        0.000   0.000  -0.000   0.000   0.000
   34        0.000   0.001  -0.000   0.000   0.002
   35        0.000   0.000   0.000   0.000   0.000
   36       -0.000   0.000   0.000   0.000   0.000
   37        0.000   0.003  -0.000   0.000   0.003
   38       -0.000  -0.000  -0.000   0.000  -0.000
   39        0.000   0.000   0.000   0.000   0.000
   40        0.000   0.000   0.000   0.000   0.000
   41        0.000   0.000   0.000   0.000   0.000
   42        0.000   0.000  -0.000   0.000   0.000
   43        0.000   0.010  -0.000   0.000   0.010
   44        0.000   0.002  -0.000   0.000   0.002
   45        0.000   0.004  -0.000   0.000   0.004
   46        0.000   0.000   0.000   0.000   0.000
   47        0.000   0.003  -0.000   0.000   0.003
   48        0.000   0.000   0.000   0.000   0.000
   49        0.000   0.000   0.000   0.000   0.000
   50       -0.000  -0.000   0.000   0.000   0.000
   51       -0.000   0.000  -0.000   0.000   0.000
   52        0.000   0.000   0.000   0.000   0.000
   53       -0.016   0.094  -0.011  -0.984  -0.918
   54       -0.016   0.095  -0.009  -0.988  -0.919
   55        0.000   0.000   0.000   0.000   0.000
   56        0.000   0.000   0.000   0.000   0.000
   57        0.000   0.000   0.000   0.000   0.000
   58        0.000  -0.000   0.000   0.000   0.000
   59        0.000   0.000   0.000   0.000   0.000
   60        0.000   0.000   0.000   0.000   0.000
--------------------------------------------------
tot         -0.030   0.238  -0.021  -1.972  -1.786
```

The whole job in r²SCAN+rVV10+U, with the crystal's run, took 222 minutes on a machine with 60 CPU cores. For each point the relaxation's driver returned the following. Its force is the largest on a free atom, after the crystal's are taken off.

| Point | Energy (eV) | Work added back (eV) | Largest force (eV/Å) | Surface energy (J/m²) | Expected further fall (J/m²) | Electronic cycles |
| --- | --- | --- | --- | --- | --- | --- |
| 1 | −1193.9953 | 0.0693 | 0.455 | 0.3093 | 0.0066 | 13 |

At the lowest point, γ = (E_slab + W − N e_crystal)/2A = (−1193.9953 + (0.0693) − 60 × (−20.00277))/(2 × 161.63) = 0.01930 eV/Å², or 0.309 J/m². PET-OMat gave 0.271. The largest force on a held atom is 0.84 eV/Å. No step was taken in DFT, so this is its energy at PET-OMat's geometry, and a step is expected to gain 0.0066 J/m².

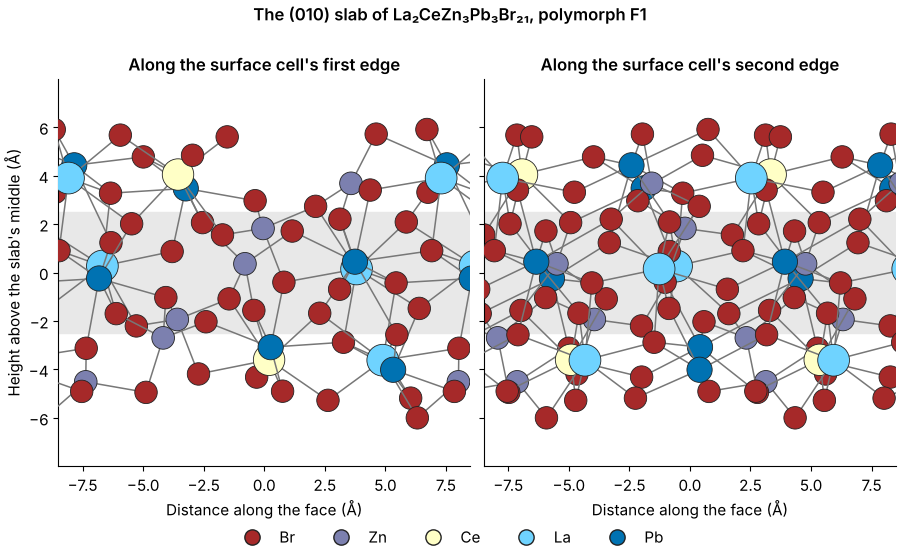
The (010) slab as PET-OMat relaxed it, seen edge on from two directions, with vacuum above and below. The grey band spans the atoms that were held where the crystal has them.

To test the thickness, the same cut is relaxed in PET-OMat with more repeats and a deeper skin of free atoms, in the cut's own symmetry. It returned:

| Atoms | Thickness (Å) | Energy (eV) | Crystal's energy per atom (eV) | γ (J/m²) |
| --- | --- | --- | --- | --- |
| 60 | 11.92 | −216.5832 | −3.700791 | 0.2708 |
| 120 | 23.17 | −439.2319 | −3.700791 | 0.2410 |
| 180 | 34.43 | −661.4057 | −3.700791 | 0.2348 |

Once relaxed it has Br outermost. The atom that moved most is Br 43, by 1.70 Å. The atoms are numbered in the order of VASP's output. In the table x and y lie in the face and z is the height above the slab's middle, all in Å. The move is from the atom's place in the crystal, and a positive outward move is away from the middle. Neighbours are counted out to the bonds' cutoffs.

| Atom | x | y | z | Move | Outward | Neighbours in the crystal, as cut and relaxed |
| --- | --- | --- | --- | --- | --- | --- |
| Zn 1 | 6.976 | 0.579 | −4.512 | 1.300 | −1.172 | 4, 3, 4 |
| Zn 2 | 7.102 | 3.775 | −2.696 | 1.547 | −0.691 | 4, 3, 4 |
| Zn 3 | 2.893 | 4.356 | −1.936 | held |  | 4, 4, 4 |
| Zn 4 | 3.862 | 7.151 | 0.361 | held |  | 4, 4, 4 |
| Zn 5 | −1.708 | 7.898 | 1.822 | held |  | 4, 4, 4 |
| Zn 6 | −1.099 | 11.530 | 3.683 | 0.991 | −0.436 | 4, 3, 3 |
| Br 7 | 2.749 | 14.267 | −5.997 | 0.334 | +0.039 | 2, 2, 2 |
| Br 8 | −0.951 | 13.993 | −5.184 | 0.420 | −0.262 | 3, 2, 2 |
| Br 9 | 2.318 | 10.579 | −5.275 | 0.271 | +0.047 | 3, 2, 2 |
| Br 10 | 6.787 | 3.068 | −4.946 | 0.318 | +0.114 | 3, 2, 2 |
| Br 11 | 9.415 | 0.412 | −4.906 | 0.289 | +0.121 | 2, 2, 2 |
| Br 12 | 0.177 | 7.635 | −4.315 | 0.283 | −0.097 | 2, 2, 2 |
| Br 13 | 5.624 | 8.705 | −4.897 | 1.315 | +0.701 | 4, 3, 2 |
| Br 14 | 3.433 | 5.235 | −4.186 | 0.108 | +0.030 | 3, 2, 2 |
| Br 15 | 4.792 | 0.599 | −3.125 | 0.489 | +0.241 | 2, 2, 3 |
| Br 16 | −1.133 | 11.218 | −2.876 | 0.090 | +0.022 | 4, 4, 4 |
| Br 17 | 4.138 | 13.421 | −2.565 | 0.064 | +0.041 | 3, 3, 3 |
| Br 18 | 1.267 | 2.668 | −2.202 | held |  | 2, 2, 2 |
| Br 19 | 8.506 | 5.541 | −2.031 | held |  | 2, 2, 2 |
| Br 20 | 8.265 | 1.838 | −1.695 | held |  | 3, 3, 3 |
| Br 21 | 2.258 | 10.238 | −1.679 | held |  | 3, 3, 3 |
| Br 22 | 5.302 | 7.518 | −1.563 | held |  | 3, 3, 3 |
| Br 23 | −2.445 | 14.346 | −1.480 | held |  | 3, 3, 3 |
| Br 24 | 1.920 | 6.497 | −1.086 | held |  | 3, 3, 3 |
| Br 25 | 5.052 | 3.886 | −1.034 | held |  | 2, 2, 3 |
| Br 26 | 6.312 | 11.060 | −0.688 | held |  | 2, 2, 2 |
| Br 27 | 1.019 | 13.391 | −0.428 | held |  | 4, 4, 4 |
| Br 28 | −1.063 | 8.759 | −0.400 | held |  | 3, 3, 3 |
| Br 29 | −0.229 | 4.146 | 0.870 | held |  | 2, 2, 2 |
| Br 30 | 4.823 | 14.860 | 0.904 | held |  | 4, 4, 4 |
| Br 31 | 2.856 | 1.620 | 1.233 | held |  | 3, 3, 3 |
| Br 32 | 7.156 | 6.224 | 1.554 | held |  | 2, 2, 2 |
| Br 33 | 3.900 | 9.103 | 1.714 | held |  | 2, 2, 2 |
| Br 34 | 3.665 | 5.400 | 2.062 | held |  | 3, 3, 3 |
| Br 35 | −2.355 | 13.812 | 2.088 | held |  | 3, 3, 3 |
| Br 36 | 0.712 | 11.072 | 2.204 | held |  | 3, 3, 3 |
| Br 37 | 6.865 | 2.474 | 2.013 | 0.294 | −0.281 | 3, 3, 3 |
| Br 38 | 7.720 | 10.068 | 2.733 | 0.122 | +0.061 | 3, 3, 3 |
| Br 39 | 0.352 | 7.571 | 2.965 | 0.287 | +0.235 | 2, 2, 2 |
| Br 40 | 1.474 | 14.707 | 3.316 | 0.353 | +0.245 | 2, 2, 2 |
| Br 41 | −0.241 | 1.603 | 3.276 | 0.065 | −0.056 | 4, 4, 4 |
| Br 42 | 4.398 | 12.323 | 3.406 | 0.448 | +0.059 | 3, 2, 2 |
| Br 43 | 5.086 | 6.418 | 5.601 | 1.699 | +0.983 | 2, 1, 1 |
| Br 44 | 3.231 | 2.957 | 4.774 | 0.391 | +0.111 | 4, 3, 3 |
| Br 45 | 8.690 | 4.988 | 4.842 | 0.210 | −0.124 | 3, 2, 2 |
| Br 46 | −0.935 | 12.569 | 5.715 | 0.355 | +0.249 | 2, 2, 2 |
| Br 47 | 6.677 | 2.006 | 5.673 | 0.302 | −0.182 | 3, 2, 2 |
| Br 48 | 6.342 | 14.664 | 5.905 | 0.290 | −0.054 | 3, 2, 2 |
| La 49 | 1.434 | 12.840 | −3.619 | 0.302 | +0.129 | 8, 8, 8 |
| La 50 | −1.463 | 11.760 | 0.148 | held |  | 8, 8, 8 |
| La 51 | 0.093 | 1.266 | 0.268 | held |  | 8, 8, 8 |
| La 52 | 4.384 | 15.251 | 3.901 | 0.090 | −0.007 | 8, 7, 7 |
| Ce 53 | 3.046 | 8.148 | −3.602 | 0.111 | −0.010 | 8, 7, 7 |
| Ce 54 | 5.940 | 4.389 | 4.046 | 0.453 | +0.047 | 8, 7, 7 |
| Pb 55 | 7.004 | 13.269 | −4.013 | 0.510 | +0.022 | 7, 6, 5 |
| Pb 56 | 8.090 | 8.213 | −3.080 | 0.328 | −0.214 | 8, 6, 6 |
| Pb 57 | 5.387 | 1.129 | −0.244 | held |  | 7, 7, 7 |
| Pb 58 | 3.741 | 11.694 | 0.449 | held |  | 8, 8, 8 |
| Pb 59 | 0.731 | 4.708 | 3.474 | 0.079 | −0.041 | 7, 6, 6 |
| Pb 60 | −1.111 | 15.488 | 4.428 | 0.405 | +0.224 | 8, 7, 7 |

These are the cut slab's bonds that have an atom within 2 Å of the outermost ones, with the same pairs of atoms after relaxing.

| Bond | Count | Mean and range as cut (Å) | Relaxed (Å) |
| --- | --- | --- | --- |
| La–Br | 5 | 3.038 (2.95 to 3.10) | 2.985 (2.86 to 3.08) |
| Pb–Br | 17 | 3.190 (2.88 to 3.56) | 3.226 (2.84 to 4.85) |
| Ce–Br | 11 | 3.067 (2.91 to 3.55) | 3.016 (2.70 to 3.33) |
| Zn–Br | 6 | 2.434 (2.36 to 2.51) | 2.428 (2.29 to 2.53) |

No surface stress is taken from this slab, since a held atom is under more than 0.5 eV/Å or has lost a neighbour.

By Tersoff and Hamann's rule, an STM's current follows the density of the states between the Fermi level and the bias, at the tip. The tip is set to follow the density that those states have on average 2.5 Å above the outermost atom, or 8 times their largest near 5 Å if that is more. From VASP's partial densities the program returned:

| States | Window on the slab's zero (eV) | Levels in it | Density followed (e/Å³) | Lowest and highest tip (Å) | Corrugation (Å) |
| --- | --- | --- | --- | --- | --- |
| filled | −3.99 to −3.48 | 27 | 5.66e−05 | −1.82 and 3.33 | at least 5.15 |
| empty | −0.82 to −0.31 | 99 | 1.28e−05 | −1.84 and 3.63 | at least 5.47 |

The tip is kept between −2.0 and 5 Å. An image that rests on few levels depends on the k-mesh. A crystal with a gap would have to be doped, or be a thin film on a conductor, to be imaged.

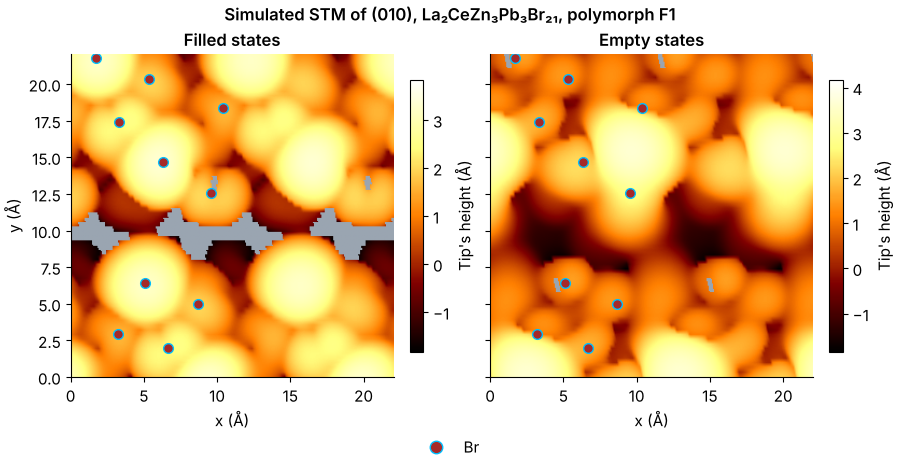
The (010) slab's upper side in a simulated constant-current STM, from its filled and empty states within 0.5 eV of the gap. Heights are from the outermost atom, and the atoms within 1.2 Å of that are marked in the left half. In the grey areas the tip came within 1.5 Å of an atom, or within 0.15 Å of its lowest allowed height, before it reached that current, and gaps of under about 1 Å between such areas are grey too.

### What the slabs give

| Face | DFT (J/m²) | PET-OMat (J/m²) | Ratio | 2γ in DFT (meV/Å²) |
| --- | --- | --- | --- | --- |
| (001) | 0.301 | 0.276 | 1.09 | 37.5 |
| (010) | 0.309 | 0.271 | 1.14 | 38.6 |

The errors of (001) in J/m² are 0.001 for further relaxation, 0.021 for the thickness and 0.003 for the mesh, which combine as √(0.001² + 0.021² + 0.003²) = 0.021. The errors of (010) in J/m² are 0.007 for further relaxation, 0.036 for the thickness and 0.003 for the mesh, which combine as √(0.007² + 0.036² + 0.003²) = 0.037. The mesh's was found on (001), and is taken for every face. The error bars cover further relaxation, the thickness and the mesh. They don't cover any difference between the slab's and the crystal's filling of the orbitals or the functional's own error.

The least work that parts the crystal along (001) is that of making two faces, 2γ = 0.601 J/m². A real crack takes more.

### Result

Of the 2 faces calculated in r²SCAN+rVV10+U, the lowest is (001) at 0.30 ± 0.02 J/m², with Br outermost. Its cut breaks 1 Ce–Br bond, 3 Pb–Br bonds, 2 Zn–Br bonds and 2 La–Br bonds in each surface cell. Making two such faces takes 2γ = 0.60 J/m², or 38 meV/Å². Next comes (010) at 0.31 ± 0.04 J/m². Within the error bars (001) ties with (010). PET-OMat gives 0.28 and 0.27 for these. The error bars cover further relaxation, the thickness and the mesh. They don't cover any difference between the slab's and the crystal's filling of the orbitals or the functional's own error. In PET-OMat the 13 faces run from 0.23 to 0.40 J/m².

By PET-OMat's energies the equilibrium crystal has the most area on (011) (24% of its area), (001) (18%) and (1 −1 0) (12%), with a mean of 0.28 J/m².

### Limits

The faces are clean, in vacuum and at 0 K, and have the crystal's own composition. A rearrangement that one shake missed, a reconstruction in a larger cell, another termination or adsorbed molecules could lower them. The relaxation of (010) ended with forces of up to 0.45 eV/Å. Its next step was expected to gain 0.007 J/m², and later ones could gain more. (010) has one DFT point, at PET-OMat's geometry. The two sides of (001) differ, so its energy is their mean. The two sides of (010) differ, so its energy is their mean. In the (010) slab 2 moments ended over 0.7 μB from the crystal's. The shape lacks (410), which gave no usable slab and might take a share of it. In PET-OMat an atom moves over 2 Å on (1 −1 0), (111), (231), (012) and (0 1 −1), which may be a reaction. DFT didn't check that, and the ranking depends on it. (011) has no DFT value, since its run didn't finish. PET-OMat's lowest face, (011), has no DFT value, so the lowest in DFT may not be the lowest. Spin–orbit coupling is left out, though it is strong in Pb.

The moments that are counted as changed on (010) only turned over all together, which leaves the state the same.

## Adsorption of small molecules on La₂CeZn₃Pb₃Br₂₁, polymorph F1

### Set-up

The slabs are cut from F1-1, the ordering of polymorph F1 that stands for the most weight at 300 K, 99%. Its indices are those of the surface energies.

The adsorption energy is E = E_both − E_slab − E_molecule, which is negative where the molecule binds. It bears on how the crystal takes to air, and on its use as a sensor or a catalyst.

The face is (011), on its best cut. It is the upper side of the (011) slab, whose other side differs and isn't searched. It is in a slab of 60 atoms whose surface cell is 10.51 by 15.86 Å at 102.0°, with one molecule in it. The sites are searched in PET-MAD, an open machine-learned potential trained on r²SCAN, with the D3 dispersion correction added. In each try the molecule is turned at random, lowered at a random place until it touches, and relaxed together with 21 of the slab's atoms. Those over 4 Å under the top are held. So are the magnetic atoms and their nearest neighbours, out to 1.15 times each one's shortest distance, where PET-OMat had relaxed them, since PET-MAD has no spin. Any binding to them is therefore unsure, in either direction. Water is also started split, as OH and H. A molecule counts as split if its own bonds have changed. After each try the molecule is taken away and the face relaxed again. If that lies over 0.05 eV under the clean face, the molecule has also set off a change of the face, and E_slab is the changed face's energy. A try doesn't count if it gains over 6 eV, if it only swaps an H with the slab, or if the molecule or a piece of it ends over 4.5 Å from the slab.

### The search

PET-MAD returned −231.8252 eV for the clean slab, and the following for the molecules alone.

| Molecule | Energy (eV) | Bonds (Å) |
| --- | --- | --- |
| H₂O | −15.3019 | O–H 0.96, O–H 0.96 |
| CO₂ | −24.7570 | C–O 1.16, C–O 1.16 |
| CO | −16.0395 | O–C 1.13 |
| NH₃ | −20.7768 | N–H 1.01, N–H 1.01, N–H 1.01 |

#### H₂O

The contacts are the shortest distance from each of the molecule's elements to the slab, and name the molecule's atom first. The height is its mean above the face's outermost atom.

| Started | Ended | Energy (eV) | E_slab (eV) | Adsorption energy (eV) | Its bonds (Å) | Closest contacts (Å) | Height (Å) | Face's largest move (Å) | Counts |
| --- | --- | --- | --- | --- | --- | --- | --- | --- | --- |
| split | whole | −247.8511 | −231.8252 | −0.724 | O–H 0.97, O–H 0.99 | O–Zn 2.00, H–Br 2.12 | −0.33 | 1.27 | yes |
| whole | whole | −247.8281 | −231.8252 | −0.701 | O–H 0.97, O–H 0.97 | O–Zn 2.05, H–Zn 2.59 | −1.23 | 0.79 | yes |
| whole | whole | −247.8269 | −231.8252 | −0.700 | O–H 0.97, O–H 0.97 | O–Zn 2.05, H–Br 2.54 | −1.32 | 0.90 | yes |
| whole | whole | −247.8254 | −231.8252 | −0.698 | O–H 0.96, O–H 0.97 | O–Zn 2.06, H–Zn 2.57 | −1.17 | 0.78 | yes, though still falling |
| split | whole | −247.8169 | −231.8252 | −0.690 | O–H 0.98, O–H 0.99 | O–Zn 1.96, H–Br 2.19 | −0.01 | 1.57 | yes |
| whole | whole | −247.8165 | −231.8252 | −0.689 | O–H 0.96, O–H 0.97 | O–Zn 2.07, H–Br 2.56 | −0.94 | 0.92 | yes |
| split | whole | −247.7581 | −231.8252 | −0.631 | O–H 0.96, O–H 1.00 | O–Zn 2.01, H–Br 2.07 | 0.13 | 1.31 | yes |
| whole | whole | −247.7269 | −231.8252 | −0.600 | O–H 0.96, O–H 0.98 | O–Zn 2.09, H–Br 2.52 | −0.28 | 1.18 | yes |
| split | whole | −247.7089 | −231.8252 | −0.582 | O–H 0.96, O–H 0.97 | O–Zn 2.11, H–Zn 2.67 | −0.44 | 0.73 | yes |
| whole | whole | −247.7050 | −231.8252 | −0.578 | O–H 0.96, O–H 0.97 | O–Zn 2.09, H–Zn 2.57 | −0.26 | 1.23 | yes |
| split | whole | −247.6941 | −231.8252 | −0.567 | O–H 0.96, O–H 0.98 | O–Zn 2.10, H–Br 2.44 | −0.07 | 1.16 | yes |
| whole | whole | −247.6367 | −231.8252 | −0.510 | O–H 0.96, O–H 0.96 | O–Zn 2.11, H–Zn 2.65 | 0.47 | 0.59 | yes |
| split | whole | −247.5924 | −231.8252 | −0.465 | O–H 0.96, O–H 0.99 | O–Zn 2.03, H–Br 2.26 | 0.16 | 2.00 | yes |
| split | whole | −247.3571 | −231.8252 | −0.230 | O–H 0.96, O–H 0.96 | H–Br 2.89, O–Br 3.40 | 0.30 | 0.07 | yes |
| split | whole | −247.3565 | −231.8252 | −0.229 | O–H 0.96, O–H 0.99 | O–Zn 2.07, H–Br 2.30 | −0.28 | 2.37 | yes |
| whole | whole | −247.2443 | −231.8252 | −0.117 | O–H 0.96, O–H 0.96 | H–Br 2.97, O–Br 3.79 | 2.75 | 0.04 | yes |
| split | whole | −247.2334 | −231.8252 | −0.106 | O–H 0.96, O–H 0.96 | H–Br 2.88, O–Br 3.78 | 2.89 | 0.05 | yes |
| whole | whole | −247.2285 | −231.8252 | −0.101 | O–H 0.96, O–H 0.96 | H–Br 3.09, O–Br 3.67 | 2.81 | 0.04 | yes |
| whole | whole | −247.2282 | −231.8252 | −0.101 | O–H 0.96, O–H 0.96 | H–Br 3.02, O–Br 3.67 | 2.73 | 0.04 | yes |
| whole | whole | −247.2165 | −231.8252 | −0.089 | O–H 0.96, O–H 0.96 | H–Br 3.02, O–Br 3.55 | 1.98 | 0.04 | yes |
| whole | whole | −247.2152 | −231.8252 | −0.088 | O–H 0.96, O–H 0.96 | H–Br 2.93, O–Br 3.57 | 2.24 | 0.05 | yes |
| whole | whole | −247.2088 | −231.8252 | −0.082 | O–H 0.96, O–H 0.96 | H–Br 2.81, O–Br 3.65 | 2.40 | 0.06 | yes |
| whole | whole | −247.2019 | −231.8252 | −0.075 | O–H 0.96, O–H 0.96 | H–Br 2.69, O–Br 3.62 | 2.43 | 0.07 | yes |
| split | split | −246.0198 | −231.8252 | 1.107 | O–H 0.96 | H–Br 1.45, O–Zn 1.95 | −1.48 | 1.53 | yes |
| split | split | −245.6317 | −231.8252 | 1.495 | O–H 0.96 | H–Br 1.44, O–Zn 1.82 | −0.56 | 1.37 | yes |
| split | split | −245.3575 | −231.8252 | 1.770 | O–H 0.96 | H–Br 1.44, O–Zn 1.82 | 0.01 | 0.89 | yes |
| split | split | −243.9065 | −231.8252 | 3.221 | O–H 0.97 | H–Zn 1.68, O–Br 2.00 | 0.51 | 0.73 | yes, though still falling |
| split | split | −243.0450 | −231.8252 | 4.082 | O–H 0.97 | H–Br 1.44, O–Br 2.89 | 1.47 | 1.31 | yes, though still falling |

#### CO₂

| Started | Ended | Energy (eV) | E_slab (eV) | Adsorption energy (eV) | Its bonds (Å) | Closest contacts (Å) | Height (Å) | Face's largest move (Å) | Counts |
| --- | --- | --- | --- | --- | --- | --- | --- | --- | --- |
| whole | whole | −257.0193 | −231.8252 | −0.437 | C–O 1.16, C–O 1.16 | C–Br 3.42, O–Br 3.50 | 0.80 | 0.05 | yes |
| whole | whole | −257.0176 | −231.8252 | −0.435 | C–O 1.16, C–O 1.16 | C–Br 3.44, O–Br 3.52 | 0.81 | 0.07 | yes |
| whole | whole | −257.0139 | −231.8252 | −0.432 | C–O 1.16, C–O 1.16 | C–Br 3.47, O–Br 3.49 | 0.75 | 0.04 | yes |
| whole | whole | −256.9947 | −231.8252 | −0.412 | C–O 1.16, C–O 1.16 | O–Br 3.48, C–Br 3.53 | 0.65 | 0.03 | yes |
| whole | whole | −256.9581 | −231.8252 | −0.376 | C–O 1.16, C–O 1.16 | O–Zn 3.29, C–Br 3.87 | 0.97 | 0.07 | yes |
| whole | whole | −256.9578 | −231.8252 | −0.376 | C–O 1.16, C–O 1.16 | O–Zn 3.32, C–Br 3.85 | 0.96 | 0.04 | yes |
| whole | whole | −256.9087 | −231.8252 | −0.327 | C–O 1.16, C–O 1.16 | C–Br 3.52, O–Br 3.66 | 2.01 | 0.05 | yes |
| whole | whole | −256.8920 | −231.8252 | −0.310 | C–O 1.16, C–O 1.16 | O–Br 3.58, C–Br 3.70 | 2.97 | 0.05 | yes |
| whole | whole | −256.8847 | −231.8252 | −0.303 | C–O 1.16, C–O 1.16 | O–Br 3.64, C–Br 3.81 | 2.68 | 0.05 | yes |
| whole | whole | −256.8728 | −231.8252 | −0.291 | C–O 1.16, C–O 1.16 | C–Br 3.58, O–Br 3.62 | 2.64 | 0.04 | yes |
| whole | whole | −256.8693 | −231.8252 | −0.287 | C–O 1.16, C–O 1.16 | C–Br 3.49, O–Br 3.64 | 2.40 | 0.05 | yes |
| whole | whole | −256.8674 | −231.8252 | −0.285 | C–O 1.16, C–O 1.16 | C–Br 3.58, O–Br 3.67 | 3.10 | 0.02 | yes |
| whole | whole | −256.8624 | −231.8252 | −0.280 | C–O 1.16, C–O 1.16 | O–Br 3.51, C–Br 3.61 | 3.18 | 0.04 | yes |
| whole | whole | −256.8621 | −231.8252 | −0.280 | C–O 1.16, C–O 1.16 | C–Br 3.76, O–Br 3.76 | 3.35 | 0.03 | yes |

#### CO

| Started | Ended | Energy (eV) | E_slab (eV) | Adsorption energy (eV) | Its bonds (Å) | Closest contacts (Å) | Height (Å) | Face's largest move (Å) | Counts |
| --- | --- | --- | --- | --- | --- | --- | --- | --- | --- |
| whole | whole | −248.0474 | −231.8252 | −0.183 | O–C 1.13 | C–Br 3.69, O–Br 3.75 | 0.94 | 0.03 | yes |
| whole | whole | −248.0465 | −231.8252 | −0.182 | O–C 1.13 | O–Zn 3.49, C–Br 3.75 | 0.63 | 0.07 | yes |
| whole | whole | −248.0368 | −231.8252 | −0.172 | O–C 1.13 | C–Br 3.70, O–Br 3.81 | 1.16 | 0.05 | yes |
| whole | whole | −248.0357 | −231.8252 | −0.171 | O–C 1.13 | O–Br 3.54, C–Br 3.66 | 0.92 | 0.05 | yes |
| whole | whole | −248.0077 | −231.8252 | −0.143 | O–C 1.13 | C–Br 3.76, O–Br 3.79 | 1.90 | 0.04 | yes |
| whole | whole | −247.9929 | −231.8252 | −0.128 | O–C 1.13 | O–Br 3.67, C–Br 3.68 | 3.11 | 0.02 | yes |
| whole | whole | −247.9894 | −231.8252 | −0.125 | O–C 1.13 | O–Br 3.60, C–Br 3.72 | 2.34 | 0.04 | yes |
| whole | whole | −247.9880 | −231.8252 | −0.123 | O–C 1.13 | O–Br 3.69, C–Br 3.75 | 3.26 | 0.04 | yes |
| whole | whole | −247.9851 | −231.8252 | −0.120 | O–C 1.13 | C–Br 3.89, O–Br 4.05 | 3.29 | 0.05 | yes |
| whole | whole | −247.9831 | −231.8252 | −0.118 | O–C 1.13 | C–Br 3.68, O–Br 3.91 | 2.90 | 0.04 | yes |
| whole | whole | −247.9782 | −231.8252 | −0.114 | O–C 1.13 | C–Br 3.64, O–Br 3.67 | 3.13 | 0.03 | yes |
| whole | whole | −247.9750 | −231.8252 | −0.110 | O–C 1.13 | C–Br 3.54, O–Br 3.76 | 2.14 | 0.06 | yes |
| whole | whole | −247.9713 | −231.8252 | −0.107 | O–C 1.13 | C–Br 3.56, O–Br 3.61 | 1.92 | 0.06 | yes |
| whole | whole | −247.9559 | −231.8252 | −0.091 | O–C 1.13 | C–Br 3.58, O–Br 3.62 | 2.47 | 0.04 | yes |

#### NH₃

| Started | Ended | Energy (eV) | E_slab (eV) | Adsorption energy (eV) | Its bonds (Å) | Closest contacts (Å) | Height (Å) | Face's largest move (Å) | Counts |
| --- | --- | --- | --- | --- | --- | --- | --- | --- | --- |
| whole | whole | −253.7702 | −231.8252 | −1.168 | N–H 1.01, N–H 1.01, N–H 1.02 | N–Zn 2.03, H–Zn 2.57 | −1.02 | 1.01 | yes |
| whole | whole | −253.7676 | −231.8252 | −1.166 | N–H 1.01, N–H 1.01, N–H 1.02 | N–Zn 2.03, H–Zn 2.57 | −0.96 | 1.03 | yes |
| whole | whole | −253.6553 | −231.8252 | −1.053 | N–H 1.01, N–H 1.01, N–H 1.02 | N–Zn 2.05, H–Zn 2.56 | 0.01 | 1.41 | yes |
| whole | whole | −253.6412 | −231.8252 | −1.039 | N–H 1.01, N–H 1.01, N–H 1.02 | N–Zn 2.06, H–Zn 2.56 | 0.05 | 1.42 | yes |
| whole | whole | −253.6357 | −231.8252 | −1.034 | N–H 1.01, N–H 1.01, N–H 1.02 | N–Zn 2.06, H–Zn 2.57 | 0.15 | 1.31 | yes |
| whole | whole | −252.7847 | −231.8252 | −0.183 | N–H 1.01, N–H 1.01, N–H 1.01 | H–Br 2.94, N–Br 3.50 | 1.20 | 0.10 | yes |
| whole | whole | −252.7366 | −231.8252 | −0.135 | N–H 1.01, N–H 1.01, N–H 1.01 | H–Br 3.18, N–Br 3.72 | 2.65 | 0.05 | yes |
| whole | whole | −252.7330 | −231.8252 | −0.131 | N–H 1.01, N–H 1.01, N–H 1.01 | H–Br 3.04, N–Br 4.02 | 2.02 | 0.05 | yes |
| whole | whole | −252.7291 | −231.8252 | −0.127 | N–H 1.01, N–H 1.01, N–H 1.01 | H–Br 3.51, N–Br 4.11 | 2.17 | 0.05 | yes |
| whole | whole | −252.7137 | −231.8252 | −0.112 | N–H 1.01, N–H 1.01, N–H 1.01 | H–Br 3.48, N–Br 4.41 | 3.73 | 0.04 | yes |
| whole | whole | −252.7126 | −231.8252 | −0.111 | N–H 1.01, N–H 1.01, N–H 1.01 | H–Br 3.51, N–Br 4.05 | 2.96 | 0.11 | yes |
| whole | whole | −252.7114 | −231.8252 | −0.109 | N–H 1.01, N–H 1.01, N–H 1.01 | H–Br 3.57, N–Br 4.55 | 3.83 | 0.04 | yes |
| whole | whole | −252.7064 | −231.8252 | −0.104 | N–H 1.01, N–H 1.01, N–H 1.01 | H–Br 3.49, N–Br 3.77 | 2.33 | 0.07 | yes |
| whole | whole | −252.7041 | −231.8252 | −0.102 | N–H 1.01, N–H 1.01, N–H 1.01 | H–Br 3.33, N–Br 3.74 | 3.29 | 0.05 | yes |

For the most strongly bound try, NH₃, E = −253.7702 − (−231.8252) − (−20.7768) = −1.168 eV. The whole search took 4 minutes on a machine with 60 CPU cores.

### The check in DFT

These lowest tries are run as they are in r²SCAN+rVV10+U, with a dipole correction, a 600 eV cutoff and a 1×1×1 mesh. Forces remain, since DFT relaxes nothing here and the held atoms never moved. All the spins start parallel. No other order or filling of the orbitals was tried in the slabs. U is 7.1 eV on Ce, as calculated for this crystal. The crystal's cell and atoms were relaxed without U, and are kept. For the clean slab VASP printed:

```
       N       E                     dE             d eps       ncg     rms          rms(c)
DAV:   1    -0.119491052267E+04   -0.11949E+04   -0.13157E+01  2355   0.192E+01    0.440E+00
DAV:   2    -0.119484465664E+04    0.65866E-01   -0.14758E+00  2565   0.901E+00    0.696E+00
DAV:   3    -0.119485898528E+04   -0.14329E-01   -0.19066E-01  2610   0.239E+00    0.727E+00
DAV:   4    -0.119486093395E+04   -0.19487E-02   -0.36977E-02  2640   0.969E-01    0.723E+00
DAV:   5    -0.119488717941E+04   -0.26245E-01   -0.19684E-02  2505   0.632E-01    0.734E+00
DAV:   6    -0.119470411504E+04    0.18306E+00   -0.80196E-01  2490   0.513E+00    0.623E+00
DAV:   7    -0.119495211368E+04   -0.24800E+00   -0.11697E+00  2565   0.443E+00    0.565E+00
DAV:   8    -0.119483822174E+04    0.11389E+00   -0.32218E-01  2565   0.351E+00    0.545E+00
DAV:   9    -0.119473607917E+04    0.10214E+00   -0.22616E-01  2565   0.291E+00    0.293E+00
DAV:  10    -0.119473093024E+04    0.51489E-02   -0.15552E-01  2550   0.197E+00    0.118E+00
DAV:  11    -0.119473850467E+04   -0.75744E-02   -0.34027E-02  2640   0.104E+00    0.132E+00
DAV:  12    -0.119474913146E+04   -0.10627E-01   -0.13082E-02  2610   0.868E-01    0.155E+00
DAV:  13    -0.119475251866E+04   -0.33872E-02   -0.94017E-03  2505   0.312E-01    0.175E+00
DAV:  14    -0.119475199725E+04    0.52141E-03   -0.10214E-03  2055   0.198E-01    0.167E+00
DAV:  15    -0.119475586880E+04   -0.38716E-02   -0.17566E-02  2475   0.657E-01    0.135E+00
DAV:  16    -0.119476934377E+04   -0.13475E-01   -0.25353E-02  2490   0.738E-01    0.101E+00
DAV:  17    -0.119477236784E+04   -0.30241E-02   -0.12884E-02  2550   0.355E-01    0.746E-01
DAV:  18    -0.119477176815E+04    0.59969E-03   -0.97578E-04  1605   0.144E-01    0.746E-01
DAV:  19    -0.119477174629E+04    0.21855E-04   -0.24994E-04  1335   0.609E-02
   1 F= -.11947717E+04 E0= -.11947717E+04  d E =-.492385-125  mag=     2.0000

  FREE ENERGIE OF THE ION-ELECTRON SYSTEM (eV)
  ---------------------------------------------------
  free  energy   TOTEN  =     -1194.77174629 eV

  energy  without entropy=    -1194.77174629  energy(sigma->0) =    -1194.77174629

 dipolmoment           0.000000      0.000000      0.330031 electrons x Angstroem
```

With NH₃:

```
       N       E                     dE             d eps       ncg     rms          rms(c)
DAV:   1    -0.121632230548E+04   -0.12163E+04   -0.19102E-01  2595   0.321E+00    0.827E-01
DAV:   2    -0.121631949043E+04    0.28151E-02   -0.84170E-02  2700   0.137E+00    0.804E-01
DAV:   3    -0.121631580365E+04    0.36868E-02   -0.63685E-03  2760   0.483E-01    0.887E-01
DAV:   4    -0.121631150850E+04    0.42951E-02   -0.45968E-03  2580   0.385E-01    0.599E-01
DAV:   5    -0.121630984657E+04    0.16619E-02   -0.15721E-02  2685   0.650E-01    0.169E-01
DAV:   6    -0.121631142666E+04   -0.15801E-02   -0.79274E-03  2730   0.335E-01    0.342E-01
DAV:   7    -0.121631156229E+04   -0.13563E-03   -0.60559E-04  1905   0.132E-01    0.359E-01
DAV:   8    -0.121631159986E+04   -0.37573E-04   -0.58817E-05  1230   0.545E-02
   1 F= -.12163116E+04 E0= -.12163116E+04  d E =-.266957E-69  mag=     2.0000

  FREE ENERGIE OF THE ION-ELECTRON SYSTEM (eV)
  ---------------------------------------------------
  free  energy   TOTEN  =     -1216.31159986 eV

  energy  without entropy=    -1216.31159986  energy(sigma->0) =    -1216.31159986

 dipolmoment           0.000000      0.000000      0.062992 electrons x Angstroem

 POSITION                                       TOTAL-FORCE (eV/Angst)
 -----------------------------------------------------------------------------------
      3.32040      5.43533     17.57843        -0.028372     -0.117640     -0.031418
      4.18611      6.72743     17.09262         0.066239      0.046533     -0.095434
      3.77617      6.58896     18.66433         0.045510      0.022559      0.153614
      3.44235      6.43259     17.72070        -0.059274      0.035500      0.005366
      8.59991      5.24681     16.96837        -0.044581     -0.054440     -0.051087
      3.85185     10.64310     17.03277        -0.058137      0.019515     -0.013557
      2.60857      0.09842     16.98596        -0.032380      0.024693     -0.012980
      6.19071      2.09328     17.00410        -0.039954      0.004861     -0.160585
      7.44600     12.52228     17.06479         0.011669      0.056665     -0.062185
      1.73650      7.47612     17.37673        -0.010671      0.041618     -0.053299
      2.47102      5.88003      7.92258        -0.041348      0.015082      0.186546
     -2.11697     11.06853      7.92385        -0.051591     -0.002950      0.200149
      7.13565      0.69833      7.93875        -0.092583     -0.005802      0.129409
      0.16922     14.10552      7.92492         0.028462     -0.051754      0.061372
      4.72912      8.95013      7.93351         0.020135     -0.047329      0.067417
      9.35096      3.74076      7.95733         0.017858     -0.018263     -0.014731
      2.95111     12.46732      9.94441        -0.023647      0.024291      0.032064
      7.53971      7.28014      9.92135        -0.022274      0.052171      0.055639
      1.62519      2.12213      9.99892         0.098545      0.037921      0.000359
      0.91285      8.92662     10.09452         0.017136      0.014582      0.027984
      5.51220      3.76318     10.07409         0.029041     -0.000131      0.035943
      6.82027     14.11192     10.10023         0.028353     -0.086557      0.010830
      6.89694      0.63803     11.49877        -0.122916     -0.255527      0.053565
     -2.32224     10.96794     11.50085        -0.119140     -0.281534      0.159685
      2.28400      5.78161     11.50849        -0.079217     -0.171345     -0.146129
     -0.22335     14.17329     11.64892         0.165828      0.121777     -0.521248
      4.38085      8.99005     11.65103         0.233222      0.190568     -0.231438
      8.96495      3.79776     11.65164         0.199143      0.259945     -0.458599
      1.00709     11.10578     13.07601        -0.025981      0.100998     -0.331339
      5.61962      5.91337     13.07810        -0.010620      0.414085     -0.491722
     10.21454      0.75547     13.10806        -0.079004      0.015739     -0.531959
     -0.83316      7.19759     13.16319        -0.180322     -0.048563     -0.355385
      5.07522     12.37739     13.16464         0.106408     -0.162335     -0.290430
      3.78088      2.06381     13.16513         0.102803     -0.131421     -0.327080
      6.89770      0.66973     15.00773        -0.062210      0.359870      0.318933
     -2.29426     11.09996     15.13452         0.030846     -0.010228      0.051503
      2.11493      5.77880     14.92943         0.001917      0.069344      0.012771
      8.94847      3.83876     14.98023         0.055335      0.172357      0.105639
      4.29014      9.05673     15.16755         0.022030      0.059178     -0.006780
     -0.26378     14.33385     14.95956         0.012538     -0.013014     -0.026476
      5.29767      3.97384     15.80457        -0.138455     -0.117154      0.217876
      0.66063      8.98995     15.87679         0.010479     -0.026806      0.078818
      6.53696     14.34822     15.85321         0.000063     -0.068049      0.037996
      2.78462     12.64156     16.25793         0.028029     -0.066644      0.061553
      7.34896      7.21571     16.33207         0.050644     -0.044395      0.016241
      1.54266      2.16026     16.36598         0.013662     -0.073708      0.057452
      7.75319      3.35021     18.39726         0.025168      0.000055     -0.002350
      2.68508      9.43500     18.78894        -0.016114      0.009626     -0.004813
     -1.44371     13.74449     18.43900        -0.016871     -0.028623     -0.018183
      4.69732      0.66751     18.21419        -0.004847      0.000599     -0.009345
      5.95284     11.07902     18.25742         0.023013      0.026048     -0.028854
      0.03862      5.90127     18.29291         0.014002      0.053133      0.017735
      4.67855      6.61701      9.81745         0.002988     -0.027006     -0.139414
      0.08957     11.79329      9.83006         0.099728      0.052475     -0.131326
      1.89836      8.28618     13.23120        -0.217426     -0.118562      0.495648
     -2.69793     13.46109     13.23753        -0.244532      0.216667      0.466439
      9.32221      1.44279      9.84822         0.049586      0.012087     -0.053151
      6.49665      3.11733     13.21781        -0.210024     -0.034017      0.289431
      5.82484     11.13113      9.51474         0.023933     -0.041628     -0.058669
      4.58818      0.78288      9.49188        -0.004974     -0.058564     -0.033640
     -0.08544      5.93877      9.53562         0.078625     -0.077358     -0.039499
      2.50838     13.64430     13.47496         0.017462     -0.114730      0.399199
      7.10280      8.45909     13.48564         0.111587     -0.189131      0.512609
      1.18096      3.29324     13.49488         0.195477      0.014667      0.413324
 -----------------------------------------------------------------------------------
    total drift:                                0.072283     -0.045429     -0.114908
```

For NH₃ alone:

```
  FREE ENERGIE OF THE ION-ELECTRON SYSTEM (eV)
  ---------------------------------------------------
  free  energy   TOTEN  =       -20.19720939 eV

  energy  without entropy=      -20.19720939  energy(sigma->0) =      -20.19720939
```

So E = −1216.3116 − (−1194.7717) − (−20.1972) = −1.343 eV, against PET-MAD's −1.168. The largest force on the molecule's atoms is 0.16 eV/Å.

With H₂O:

```
       N       E                     dE             d eps       ncg     rms          rms(c)
DAV:   1    -0.121069934284E+04   -0.12107E+04   -0.12303E+01  2400   0.185E+01    0.440E+00
DAV:   2    -0.121063734650E+04    0.61996E-01   -0.13154E+00  2700   0.873E+00    0.540E+00
DAV:   3    -0.121064583450E+04   -0.84880E-02   -0.16916E-01  2760   0.217E+00    0.545E+00
DAV:   4    -0.121062221106E+04    0.23623E-01   -0.29623E-02  2730   0.127E+00    0.498E+00
DAV:   5    -0.121056224815E+04    0.59963E-01   -0.50145E-01  2595   0.501E+00    0.290E+00
DAV:   6    -0.121056898631E+04   -0.67382E-02   -0.21178E-01  2610   0.270E+00    0.280E+00
DAV:   7    -0.121056111653E+04    0.78698E-02   -0.28717E-02  2580   0.169E+00    0.250E+00
DAV:   8    -0.121055681599E+04    0.43005E-02   -0.20508E-02  2685   0.121E+00    0.152E+00
DAV:   9    -0.121055791116E+04   -0.10952E-02   -0.97637E-03  2760   0.424E-01    0.783E-01
DAV:  10    -0.121056306099E+04   -0.51498E-02   -0.50002E-03  2505   0.913E-01    0.114E+00
DAV:  11    -0.121056798074E+04   -0.49198E-02   -0.53891E-03  2400   0.447E-01    0.116E+00
DAV:  12    -0.121057169245E+04   -0.37117E-02   -0.76236E-03  2595   0.839E-01    0.456E-01
DAV:  13    -0.121057349488E+04   -0.18024E-02   -0.61281E-03  2655   0.265E-01    0.288E-01
DAV:  14    -0.121057380418E+04   -0.30929E-03   -0.64350E-04  1785   0.116E-01    0.304E-01
DAV:  15    -0.121057348077E+04    0.32340E-03   -0.13304E-04  1275   0.654E-02    0.312E-01
DAV:  16    -0.121057480573E+04   -0.13250E-02   -0.11022E-04  1125   0.727E-02    0.281E-01
DAV:  17    -0.121058167325E+04   -0.68675E-02   -0.16999E-03  1710   0.235E-01    0.211E-01
DAV:  18    -0.121058565124E+04   -0.39780E-02   -0.17851E-03  1905   0.178E-01    0.227E-01
DAV:  19    -0.121059127118E+04   -0.56199E-02   -0.16250E-03  1950   0.191E-01    0.238E-01
DAV:  20    -0.121060241714E+04   -0.11146E-01   -0.59989E-03  2445   0.398E-01    0.347E-01
DAV:  21    -0.121060877277E+04   -0.63556E-02   -0.59346E-03  2325   0.257E-01    0.377E-01
DAV:  22    -0.121061027928E+04   -0.15065E-02   -0.89383E-04  1575   0.118E-01    0.407E-01
DAV:  23    -0.121061092734E+04   -0.64807E-03   -0.55842E-04  1530   0.656E-02    0.435E-01
DAV:  24    -0.121061094110E+04   -0.13754E-04   -0.97894E-05  1050   0.530E-02
   1 F= -.12106109E+04 E0= -.12106109E+04  d E =-.153412E-43  mag=     2.0000

  FREE ENERGIE OF THE ION-ELECTRON SYSTEM (eV)
  ---------------------------------------------------
  free  energy   TOTEN  =     -1210.61094110 eV

  energy  without entropy=    -1210.61094110  energy(sigma->0) =    -1210.61094110

 dipolmoment           0.000000      0.000000      0.328832 electrons x Angstroem

 POSITION                                       TOTAL-FORCE (eV/Angst)
 -----------------------------------------------------------------------------------
      6.51009      5.11680     17.81116        -0.074120      0.009693     -0.035003
      7.54290      4.13562     18.44465        -0.009174     -0.031169     -0.006767
      7.41205      5.07929     18.15928         0.048690      0.013050      0.097635
      8.69519      5.58856     16.71307         0.025600     -0.048200     -0.091043
      3.83437     10.47233     16.96519        -0.042093      0.020410      0.009011
      2.35744      0.03957     16.95387        -0.008074      0.047747     -0.005547
      6.01649      1.89389     17.00488         0.003782      0.029655     -0.147704
      7.29383     12.48847     17.05202        -0.012912      0.011051      0.004395
      1.57714      7.37327     17.03074         0.012471     -0.015644     -0.026194
      2.47102      5.88003      7.92258        -0.059382      0.009165      0.202118
     -2.11697     11.06853      7.92385        -0.050930     -0.002077      0.190738
      7.13565      0.69833      7.93875        -0.089615      0.000591      0.130610
      0.16922     14.10552      7.92492         0.032052     -0.028389      0.055510
      4.72912      8.95013      7.93351         0.022103     -0.054010      0.056293
      9.35096      3.74076      7.95733         0.016199     -0.017185     -0.011959
      2.95111     12.46732      9.94441        -0.023462      0.039045      0.037634
      7.53971      7.28014      9.92135         0.000635      0.023056      0.022126
      1.62519      2.12213      9.99892         0.104243      0.055291      0.029027
      0.91285      8.92662     10.09452         0.013330     -0.009796      0.024556
      5.51220      3.76318     10.07409         0.023781     -0.014992      0.028719
      6.82027     14.11192     10.10023         0.025020     -0.050790      0.006748
      6.89694      0.63803     11.49877        -0.135597     -0.256222      0.065812
     -2.32224     10.96794     11.50085        -0.080232     -0.212525      0.116587
      2.28400      5.78161     11.50849        -0.090272     -0.202176      0.115266
     -0.22335     14.17329     11.64892         0.207936      0.154029     -0.512651
      4.38085      8.99005     11.65103         0.150344      0.117434     -0.486360
      8.96495      3.79776     11.65164         0.197913      0.254825     -0.454448
      1.00709     11.10578     13.07601        -0.032755      0.154516     -0.466767
      5.61962      5.91337     13.07810         0.024349      0.336210     -0.469533
     10.21454      0.75547     13.10806        -0.009252      0.307419     -0.555051
     -0.83316      7.19759     13.16319         0.086603     -0.184178     -0.339835
      5.07522     12.37739     13.16464         0.008303     -0.094510     -0.340213
      3.78088      2.06381     13.16513         0.012674     -0.128389     -0.302032
      6.89770      0.66973     15.00773        -0.239944      0.073196     -0.038093
      8.12925     11.11414     15.13008         0.040179      0.000023      0.007736
      2.33432      5.93964     15.11116        -0.000931      0.027853      0.037307
      8.94847      3.83876     14.98023        -0.120018      0.439496      0.508069
      4.31630      9.14431     14.97660         0.013616      0.011646     -0.042200
     -0.31086     14.29807     14.96869         0.024697     -0.012314     -0.051883
      5.29767      3.97384     15.80457         0.114874     -0.475028      0.689668
      0.58788      9.16203     15.83276         0.008852     -0.004986      0.018425
      6.47274     14.34850     15.82980        -0.007083     -0.024895      0.032756
      2.73755     12.50560     16.31458         0.013513     -0.093171      0.017780
      7.43885      7.56573     16.19875         0.070421     -0.047266      0.043289
      1.40685      2.15989     16.26471         0.023437     -0.066348      0.049908
      7.83581      2.03376     18.46967         0.037354     -0.015891      0.018435
      3.12325      8.58098     18.44240        -0.046643     -0.012565     -0.036617
     -1.62240     13.68070     18.43882        -0.018846      0.002328     -0.004118
      4.34873      0.64988     18.20397         0.002162      0.030753     -0.011583
      5.84768     11.01440     18.26462         0.021559      0.038898     -0.013840
      0.12539      5.81107     18.14194         0.002704      0.034308     -0.021081
      4.67855      6.61701      9.81745         0.073232      0.068512     -0.135564
      0.08957     11.79329      9.83006         0.075748      0.036163     -0.105748
      1.89836      8.28618     13.23120        -0.233852      0.212953      0.380434
     -2.69793     13.46109     13.23753        -0.267548      0.106284      0.434331
      9.32221      1.44279      9.84822         0.035453     -0.010323     -0.090701
      6.49665      3.11733     13.21781        -0.180253     -0.042863      0.288302
      5.82484     11.13113      9.51474         0.027584     -0.064921     -0.036875
      4.58818      0.78288      9.49188        -0.006488     -0.076140     -0.052566
     -0.08544      5.93877      9.53562         0.028473     -0.052746     -0.063244
      2.50838     13.64430     13.47496         0.069620     -0.144803      0.511121
      7.10280      8.45909     13.48564         0.026009      0.047197      0.256921
      1.18096      3.29324     13.49488         0.113961     -0.218287      0.467956
 -----------------------------------------------------------------------------------
    total drift:                                0.059466     -0.118492     -0.126564
```

For H₂O alone:

```
  FREE ENERGIE OF THE ION-ELECTRON SYSTEM (eV)
  ---------------------------------------------------
  free  energy   TOTEN  =       -15.06444121 eV

  energy  without entropy=      -15.06444121  energy(sigma->0) =      -15.06444121
```

So E = −1210.6109 − (−1194.7717) − (−15.0644) = −0.775 eV, against PET-MAD's −0.724. The largest force on the molecule's atoms is 0.11 eV/Å.

With CO₂:

```
       N       E                     dE             d eps       ncg     rms          rms(c)
DAV:   1    -0.122041897909E+04   -0.12204E+04   -0.12995E+01  2430   0.192E+01    0.445E+00
DAV:   2    -0.122035706913E+04    0.61910E-01   -0.16154E+00  2700   0.930E+00    0.675E+00
DAV:   3    -0.122037310725E+04   -0.16038E-01   -0.20711E-01  2715   0.243E+00    0.699E+00
DAV:   4    -0.122038658075E+04   -0.13474E-01   -0.44250E-02  2760   0.997E-01    0.715E+00
DAV:   5    -0.122028284174E+04    0.10374E+00   -0.14268E-01  2685   0.345E+00    0.438E+00
DAV:   6    -0.122025502235E+04    0.27819E-01   -0.63302E-01  2670   0.413E+00    0.399E+00
DAV:   7    -0.122025336632E+04    0.16560E-02   -0.28658E-01  2580   0.415E+00    0.522E+00
DAV:   8    -0.122024104213E+04    0.12324E-01   -0.54325E-02  2730   0.149E+00    0.428E+00
DAV:   9    -0.122023575276E+04    0.52894E-02   -0.22866E-02  2700   0.102E+00    0.270E+00
DAV:  10    -0.122023453113E+04    0.12216E-02   -0.26701E-02  2730   0.103E+00    0.815E-01
DAV:  11    -0.122023929177E+04   -0.47606E-02   -0.95531E-03  2760   0.766E-01    0.627E-01
DAV:  12    -0.122024304545E+04   -0.37537E-02   -0.24470E-03  2505   0.287E-01    0.571E-01
DAV:  13    -0.122024650279E+04   -0.34573E-02   -0.20759E-03  2190   0.214E-01    0.552E-01
DAV:  14    -0.122025186955E+04   -0.53668E-02   -0.20242E-03  2040   0.224E-01    0.502E-01
DAV:  15    -0.122025880106E+04   -0.69315E-02   -0.33406E-03  2310   0.287E-01    0.410E-01
DAV:  16    -0.122026144573E+04   -0.26447E-02   -0.24893E-03  2250   0.175E-01    0.248E-01
DAV:  17    -0.122026217967E+04   -0.73393E-03   -0.17268E-03  1515   0.985E-02    0.228E-01
DAV:  18    -0.122026243644E+04   -0.25678E-03   -0.10564E-04  1125   0.568E-02    0.223E-01
DAV:  19    -0.122026236863E+04    0.67818E-04   -0.78660E-05  1065   0.495E-02    0.222E-01
DAV:  20    -0.122026466798E+04   -0.22994E-02   -0.21806E-04  1305   0.102E-01    0.197E-01
DAV:  21    -0.122027864561E+04   -0.13978E-01   -0.88308E-03  2445   0.512E-01    0.346E-01
DAV:  22    -0.122028550179E+04   -0.68562E-02   -0.84731E-03  2475   0.291E-01    0.427E-01
DAV:  23    -0.122028764891E+04   -0.21471E-02   -0.14374E-03  1605   0.140E-01    0.375E-01
DAV:  24    -0.122029077377E+04   -0.31249E-02   -0.15927E-03  1530   0.153E-01    0.281E-01
DAV:  25    -0.122029549460E+04   -0.47208E-02   -0.22879E-03  2310   0.229E-01    0.257E-01
DAV:  26    -0.122030045238E+04   -0.49578E-02   -0.27328E-03  2055   0.224E-01    0.315E-01
DAV:  27    -0.122030464385E+04   -0.41915E-02   -0.19753E-03  1695   0.198E-01    0.317E-01
DAV:  28    -0.122030465364E+04   -0.97841E-05   -0.10788E-03  1440   0.104E-01    0.314E-01
DAV:  29    -0.122030502256E+04   -0.36892E-03   -0.76480E-05  1035   0.580E-02    0.319E-01
DAV:  30    -0.122030510610E+04   -0.83536E-04   -0.60386E-05  1035   0.476E-02    0.323E-01
DAV:  31    -0.122030466544E+04    0.44066E-03   -0.16851E-04   960   0.686E-02    0.320E-01
DAV:  32    -0.122030308072E+04    0.15847E-02   -0.12182E-03  1245   0.127E-01    0.277E-01
DAV:  33    -0.122030150434E+04    0.15764E-02   -0.67634E-03  1815   0.178E-01    0.422E-01
DAV:  34    -0.122030159100E+04   -0.86666E-04   -0.14891E-03  1350   0.120E-01    0.473E-01
DAV:  35    -0.122030168564E+04   -0.94639E-04   -0.29964E-03  1275   0.103E-01    0.520E-01
DAV:  36    -0.122030235933E+04   -0.67369E-03   -0.56396E-04  1155   0.856E-02    0.515E-01
DAV:  37    -0.122030307604E+04   -0.71670E-03   -0.47362E-03  1455   0.122E-01    0.558E-01
DAV:  38    -0.122030295459E+04    0.12145E-03   -0.67063E-04  1260   0.910E-02    0.575E-01
DAV:  39    -0.122030316606E+04   -0.21148E-03   -0.42323E-04  1065   0.608E-02    0.585E-01
DAV:  40    -0.122030299298E+04    0.17308E-03   -0.84495E-04  1260   0.848E-02    0.605E-01
DAV:  41    -0.122030310392E+04   -0.11093E-03   -0.12846E-03  1320   0.685E-02    0.623E-01
DAV:  42    -0.122030197516E+04    0.11288E-02   -0.88278E-04  1050   0.107E-01    0.623E-01
DAV:  43    -0.122030227409E+04   -0.29893E-03   -0.32043E-04   945   0.667E-02    0.634E-01
DAV:  44    -0.122030304247E+04   -0.76838E-03   -0.51772E-05   945   0.671E-02    0.689E-01
DAV:  45    -0.122030606002E+04   -0.30176E-02   -0.31563E-03  1665   0.233E-01    0.845E-01
DAV:  46    -0.122030730909E+04   -0.12491E-02   -0.69704E-03  1560   0.167E-01    0.921E-01
DAV:  47    -0.122030615871E+04    0.11504E-02   -0.12202E-03  1515   0.159E-01    0.844E-01
DAV:  48    -0.122030603099E+04    0.12772E-03   -0.12817E-03  1200   0.775E-02    0.812E-01
DAV:  49    -0.122030240581E+04    0.36252E-02   -0.85141E-04  1380   0.146E-01    0.835E-01
DAV:  50    -0.122029523225E+04    0.71736E-02   -0.74580E-03  2115   0.413E-01    0.778E-01
DAV:  51    -0.122029510003E+04    0.13222E-03   -0.24698E-03  1695   0.118E-01    0.778E-01
DAV:  52    -0.122029590278E+04   -0.80275E-03   -0.39459E-04  1215   0.918E-02    0.812E-01
DAV:  53    -0.122029600131E+04   -0.98535E-04   -0.22548E-04   960   0.554E-02    0.852E-01
DAV:  54    -0.122029684764E+04   -0.84633E-03   -0.74273E-04  1365   0.111E-01    0.869E-01
DAV:  55    -0.122029460366E+04    0.22440E-02   -0.22630E-03  1950   0.249E-01    0.960E-01
DAV:  56    -0.122029174534E+04    0.28583E-02   -0.56587E-03  1845   0.263E-01    0.944E-01
DAV:  57    -0.122029300489E+04   -0.12595E-02   -0.34147E-03  1785   0.138E-01    0.901E-01
DAV:  58    -0.122029421437E+04   -0.12095E-02   -0.24997E-03  1665   0.180E-01    0.882E-01
DAV:  59    -0.122029491939E+04   -0.70502E-03   -0.47127E-03  1830   0.169E-01    0.799E-01
DAV:  60    -0.122029518841E+04   -0.26902E-03   -0.92463E-04  1545   0.112E-01    0.772E-01
DAV:  61    -0.122029486557E+04    0.32284E-03   -0.50587E-04  1290   0.102E-01    0.736E-01
DAV:  62    -0.122029658173E+04   -0.17162E-02   -0.30827E-03  1950   0.220E-01    0.623E-01
DAV:  63    -0.122029651050E+04    0.71221E-04   -0.15061E-03  1710   0.109E-01    0.626E-01
DAV:  64    -0.122029631632E+04    0.19418E-03   -0.15905E-04  1125   0.707E-02    0.611E-01
DAV:  65    -0.122029588208E+04    0.43424E-03   -0.52031E-04  1305   0.880E-02    0.592E-01
DAV:  66    -0.122029571554E+04    0.16654E-03   -0.47262E-04  1125   0.676E-02    0.572E-01
DAV:  67    -0.122029561913E+04    0.96408E-04   -0.12456E-03  1185   0.823E-02    0.561E-01
DAV:  68    -0.122029574751E+04   -0.12837E-03   -0.85700E-04  1110   0.656E-02    0.544E-01
DAV:  69    -0.122029575259E+04   -0.50875E-05   -0.59890E-05   915   0.425E-02
   1 F= -.12202958E+04 E0= -.12202958E+04  d E =-.286049E-23  mag=     2.0000

  FREE ENERGIE OF THE ION-ELECTRON SYSTEM (eV)
  ---------------------------------------------------
  free  energy   TOTEN  =     -1220.29575259 eV

  energy  without entropy=    -1220.29575259  energy(sigma->0) =    -1220.29575259

 dipolmoment           0.000000      0.000000      0.265338 electrons x Angstroem

 POSITION                                       TOTAL-FORCE (eV/Angst)
 -----------------------------------------------------------------------------------
      8.39390      8.58550     19.24217         0.020930      0.029070     -0.052554
      7.74482      7.75223     19.71939        -0.108330     -0.114347      0.083701
     -1.45706      9.42069     18.77201         0.088470      0.105997     -0.056853
      8.48261      5.20879     16.97748        -0.065285     -0.063195     -0.075237
      3.80542     10.43644     16.97920         0.011081      0.003432      0.006924
      2.54369      0.05239     16.98133         0.020740      0.097925     -0.000760
      6.12044      2.08083     17.01175        -0.040090      0.012489     -0.155770
      7.34163     12.48443     17.08014         0.004075      0.013457     -0.071490
      1.42794      7.35730     17.05633         0.038351     -0.013468     -0.050090
      2.47102      5.88003      7.92258        -0.054034      0.009398      0.204944
     -2.11697     11.06853      7.92385        -0.049105     -0.003515      0.196607
      7.13565      0.69833      7.93875        -0.089459     -0.008506      0.131398
      0.16922     14.10552      7.92492         0.028802     -0.040577      0.058961
      4.72912      8.95013      7.93351         0.021419     -0.053622      0.058455
      9.35096      3.74076      7.95733         0.020853     -0.012468     -0.013360
      2.95111     12.46732      9.94441        -0.026080      0.034560      0.035096
      7.53971      7.28014      9.92135        -0.006148      0.037834      0.038121
      1.62519      2.12213      9.99892         0.098844      0.055756      0.027396
      0.91285      8.92662     10.09452         0.015242      0.000460      0.018271
      5.51220      3.76318     10.07409         0.019448     -0.011526      0.014289
      6.82027     14.11192     10.10023         0.026407     -0.066588      0.009297
      6.89694      0.63803     11.49877        -0.132275     -0.275627      0.057279
     -2.32224     10.96794     11.50085        -0.105640     -0.255451      0.153487
      2.28400      5.78161     11.50849        -0.096144     -0.222293      0.133465
     -0.22335     14.17329     11.64892         0.189524      0.146132     -0.506839
      4.38085      8.99005     11.65103         0.218404      0.142863     -0.451916
      8.96495      3.79776     11.65164         0.222735      0.251480     -0.457580
      1.00709     11.10578     13.07601        -0.024819      0.184238     -0.501404
      5.61962      5.91337     13.07810        -0.009923      0.373707     -0.520187
     10.21454      0.75547     13.10806         0.012007      0.245512     -0.512015
     -0.83316      7.19759     13.16319         0.021554     -0.163199     -0.364347
      5.07522     12.37739     13.16464         0.057443     -0.108070     -0.332447
      3.78088      2.06381     13.16513         0.000124     -0.150446     -0.332983
      6.89770      0.66973     15.00773        -0.126349      0.258205      0.309571
      8.13496     11.09484     15.14198         0.019637     -0.018388      0.024191
      2.26490      5.92727     15.14322         0.003920      0.049637      0.054261
      8.94847      3.83876     14.98023         0.047686      0.155364      0.040635
      4.32832      9.09996     14.99814         0.032515      0.039550     -0.027346
     -0.27332     14.28310     14.97056         0.016902     -0.003294     -0.044161
      5.29767      3.97384     15.80457        -0.110443     -0.114806      0.148576
      0.56965      9.16194     15.79536        -0.035430      0.028944      0.050066
      6.49820     14.33285     15.84356         0.011077     -0.051139      0.055494
      2.72755     12.47050     16.29925         0.032451     -0.065172      0.035096
      7.35705      7.22260     16.28544         0.029784     -0.019225      0.028626
      1.51273      2.13310     16.32035         0.015500     -0.095914      0.052669
      7.72391      3.30776     18.39023         0.002727     -0.018953      0.036170
      3.01039      8.59639     18.44634        -0.001370      0.003217     -0.008845
     -1.53706     13.71843     18.43631        -0.003139     -0.022337     -0.000487
      4.64722      0.61085     18.19260        -0.013611      0.022902     -0.012761
      5.84424     11.02520     18.26250         0.001255      0.017234      0.007957
     -0.00137      5.82861     18.23919         0.003942      0.037279      0.018259
      4.67855      6.61701      9.81745         0.070477      0.032213     -0.124856
      0.08957     11.79329      9.83006         0.097341      0.033430     -0.113757
      1.89836      8.28618     13.23120        -0.243987      0.121494      0.465594
     -2.69793     13.46109     13.23753        -0.263874      0.099389      0.501471
      9.32221      1.44279      9.84822         0.017678      0.006010     -0.069795
      6.49665      3.11733     13.21781        -0.177381      0.035189      0.403479
      5.82484     11.13113      9.51474         0.015889     -0.063837     -0.049543
      4.58818      0.78288      9.49188         0.003635     -0.064421     -0.046774
     -0.08544      5.93877      9.53562         0.029279     -0.059250     -0.059855
      2.50838     13.64430     13.47496         0.041266     -0.178935      0.500588
      7.10280      8.45909     13.48564         0.050267     -0.173775      0.521726
      1.18096      3.29324     13.49488         0.103234     -0.172024      0.531892
 -----------------------------------------------------------------------------------
    total drift:                                0.103473      0.004362      0.028582
```

For CO₂ alone:

```
  FREE ENERGIE OF THE ION-ELECTRON SYSTEM (eV)
  ---------------------------------------------------
  free  energy   TOTEN  =       -25.19075556 eV

  energy  without entropy=      -25.19075556  energy(sigma->0) =      -25.19075556
```

So E = −1220.2958 − (−1194.7717) − (−25.1908) = −0.333 eV, against PET-MAD's −0.437. The largest force on the molecule's atoms is 0.18 eV/Å.

### Result

| Molecule | PET-MAD (eV) | DFT at that geometry, where checked (eV) | Closest contacts (Å) |
| --- | --- | --- | --- |
| NH₃ | −1.17 | −1.34 | N–Zn 2.03, H–Zn 2.57 |
| H₂O | −0.72 | −0.77 | O–Zn 2.00, H–Br 2.12 |
| CO₂ | −0.44 | −0.33 | C–Br 3.42, O–Br 3.50 |
| CO | −0.18 |  | C–Br 3.69, O–Br 3.75 |
| H₂O, split | 1.11 |  | H–Br 1.45, O–Zn 1.95 |

DFT differs from PET-MAD by −0.17, −0.05 and +0.10 eV. The largest in size, 0.17 eV, is taken as PET-MAD's error bar for the molecules that were checked.

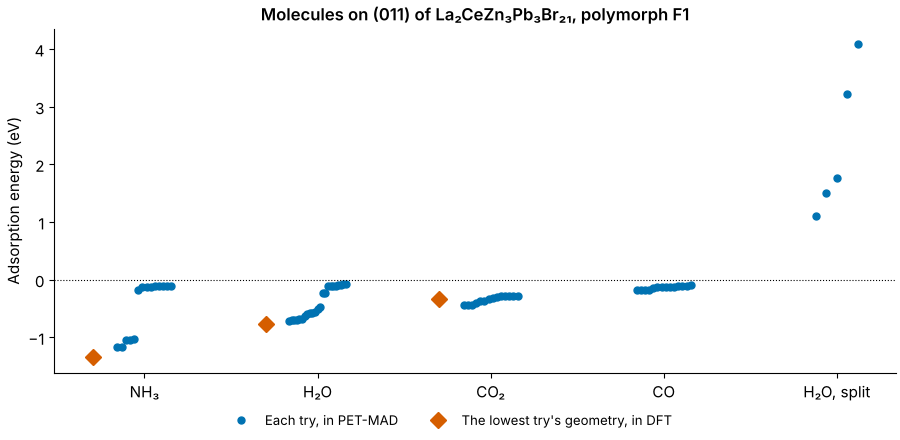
The adsorption energy at the end of each try that counts. Below zero the molecule is bound.

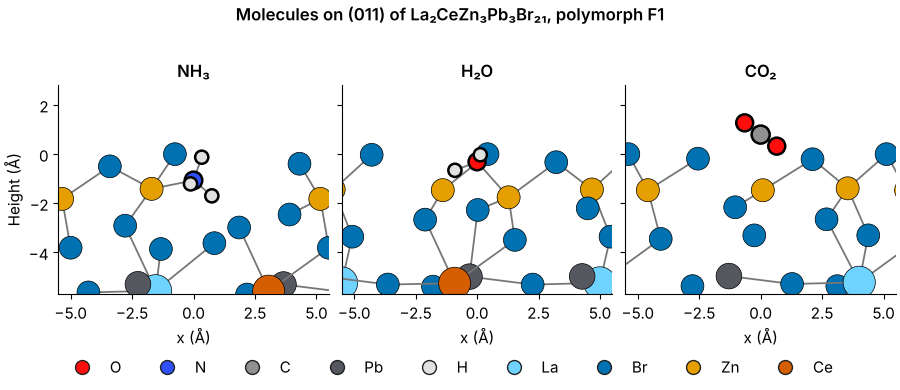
The geometries of the most strongly bound molecules in PET-MAD, seen along y, with a slice of the slab 7.2 Å deep. The molecule's atoms have heavy outlines and are drawn in front, and heights are from the face's outermost atom, which can lie outside the slice.

### Limits

These are static energies at 0 K for one molecule in each cell, with no zero-point energy or entropy. No barrier to splitting was calculated, and a search from random starts can miss the lowest site. Molecules with a spin, such as O₂, were left out, as PET-MAD has none. CO₂ was only started straight, and its lowest try stayed nearly so. Bent and bonded to the face, it might bind far more strongly. Under NH₃ an atom of the face moves 1.0 Å. Under H₂O an atom of the face moves 1.3 Å. Under H₂O, split, an atom of the face moves 1.5 Å. Spin–orbit coupling is left out, though it is strong in Pb.
